# Simulated properties of Ra2HoIn2I13, polymorph S18

The nominal charges in Ra2HoIn2I13 are Ra +2, Ho +3, In +3 and I -1. A structure search gave the polymorphs and their orderings their names. PET-MAD and PET-OMat are open learned potentials, and are named wherever they're used. Our DFT code, like VASP, is a plane-wave DFT code. These logs supplement a report on the compound, whose other calculations supply the inputs that aren't derived here.

S18, an ordered state, as partly relaxed in r²SCAN+rVV10 with no U, in fractional coordinates:
P1; a 11.356, b 11.378, c 14.481, α 102.2, β 105.2, γ 101.9
Ra 0.366 0.315 0.621
Ra 0.066 0.038 0.795
Ra 0.825 0.783 0.052
Ra 0.627 0.588 0.319
Ho 0.008 0.995 0.467
Ho 0.452 0.493 0.986
In 0.693 0.242 0.430
In 0.931 0.219 0.069
In 0.157 0.726 0.939
In 0.455 0.728 0.574
I 0.233 0.579 0.578
I 0.833 0.855 0.558
I 0.176 0.132 0.377
I 0.033 0.229 0.622
I 0.935 0.757 0.305
I 0.630 0.183 0.588
I 0.903 0.268 0.887
I 0.870 0.465 0.472
I 0.028 0.398 0.242
I 0.229 0.957 0.606
I 0.772 0.046 0.337
I 0.919 0.719 0.817
I 0.585 0.541 0.555
I 0.703 0.056 0.045
I 0.320 0.418 0.120
I 0.563 0.590 0.839
I 0.533 0.755 0.122
I 0.391 0.235 0.851
I 0.134 0.714 0.118
I 0.420 0.777 0.393
I 0.324 0.918 0.919
I 0.592 0.916 0.740
I 0.701 0.463 0.089
I 0.196 0.507 0.847
I 0.495 0.245 0.279
I 0.084 0.053 0.061
Ra has 8 or 9 I at 3.54–3.99 Å; Ho has 6 I at 2.91–3.11 Å; In has 4 I at 2.67–2.82 Å.
By those neighbours, the Ra polyhedra share corners, edges and faces with one another and form sheets; no two Ho share an anion; no two In share an anion. All the bonds between cations and anions together form a three-dimensional network.

A calculation below may use another cell or other axes, or relax the structure again.

## Magnetism of Ra2HoIn2I13, polymorph S18

These runs look for the magnetic ground state. They fix a Hubbard U, try several fillings of the open shells, and go on to compare spin orders where there are any to compare.

Starting structure, polymorph S18, from a relaxation in r²SCAN+rVV10 that didn't meet its tolerances
atoms  volume (Å³ an atom)
36     47.113

Our DFT code, linear response in r²SCAN+U, polymorph S18, in a first state, with U in = Ho 4.0 eV, cell repeated 1×1×1
Crystal: 36 atoms, lattice volume = 1696.085 Å³
Ho (atom 30 and its equivalents): n₀ = 10.0068, χ₀ = -0.0286 eV⁻¹, χ = -0.0279 eV⁻¹, U = 0.833 eV
Ho (atom 31 and its equivalents): n₀ = 10.0081, χ₀ = -0.0293 eV⁻¹, χ = -0.0286 eV⁻¹, U = 0.875 eV

Mean energy of the shell's filled levels (eV), polymorph S18, and the U at which r²SCAN+U meets HSE06: U in + (HSE06 − at U in) / (at U in + 1 − at U in)
element  measured from                      HSE06   at U in  at U in + 1  U (eV)
Ho       the mean of the filled I p levels  -4.872  -4.811   -5.407       4.1

Our DFT code, linear response in r²SCAN+U, polymorph S18, in the lowest state of the search below, with U in = Ho 4.1 eV, cell repeated 1×1×1
Crystal: 36 atoms, lattice volume = 1696.085 Å³
Ho (atom 30 and its equivalents): n₀ = 10.0056, χ₀ = -0.0275 eV⁻¹, χ = -0.0269 eV⁻¹, U = 0.760 eV
Ho (atom 31 and its equivalents): n₀ = 10.0069, χ₀ = -0.0282 eV⁻¹, χ = -0.0276 eV⁻¹, U = 0.802 eV

Mean energy of the shell's filled levels (eV), polymorph S18, and the U at which r²SCAN+U meets HSE06: U in + (HSE06 − at U in) / (at U in + 1 − at U in)
element  measured from                      HSE06   at U in  at U in + 1  U (eV)
Ho       the mean of the filled I p levels  -4.872  -4.872   -5.465       4.1

U by element, polymorph S18. The U used comes from the state before the last search, as the mean over that element's sites, and the last column is how far it moves when recalculated in that search's lowest state
element  U used (eV)  from              change (eV)
Ho       4.1          matched to HSE06  0.0

Occupation-matrix control in r²SCAN+U, polymorph S18, Ho with 10 electrons: 63 of 63 starts converged (its two orbital bases give 63 distinct high-spin fillings), and the lowest 10 are listed.

start                                                                     above lowest (eV an ion)  gap (eV)  moments (μB)
↑ z3 xz2 yz2 z(x2-y2) xyz x(x2-3y2) y(3x2-y2), ↓ yz2 z(x2-y2) xyz         0.0000                    2.55      Ho +4.02,+4.01
↑ z3 xz2 yz2 z(x2-y2) xyz x(x2-3y2) y(3x2-y2), ↓ z3 xz2 yz2               0.0000                    2.55      Ho +4.02,+4.01
↑ z3 xz2 yz2 z(x2-y2) xyz x(x2-3y2) y(3x2-y2), ↓ xz2 z(x2-y2) xyz         0.0008                    2.55      Ho +4.02,+4.01
↑ z3 xz2 yz2 z(x2-y2) xyz x(x2-3y2) y(3x2-y2), ↓ xz2 x(x2-3y2) y(3x2-y2)  0.0009                    2.53      Ho +4.02,+4.01
↑ z3 xz2 yz2 z(x2-y2) xyz x(x2-3y2) y(3x2-y2), ↓ xz2 z(x2-y2) y(3x2-y2)   0.0012                    2.54      Ho +4.02,+4.01
↑ z3 xz2 yz2 z(x2-y2) xyz x(x2-3y2) y(3x2-y2), ↓ z3 yz2 x(x2-3y2)         0.0012                    2.53      Ho +4.02,+4.01
↑ z3 xz2 yz2 z(x2-y2) xyz x(x2-3y2) y(3x2-y2), ↓ z3 xz2 y(3x2-y2)         0.0012                    2.54      Ho +4.02,+4.01
↑ z3 xz2 yz2 z(x2-y2) xyz x(x2-3y2) y(3x2-y2), ↓ yz2 z(x2-y2) x(x2-3y2)   0.0013                    2.53      Ho +4.02,+4.01
↑ z3 xz2 yz2 z(x2-y2) xyz x(x2-3y2) y(3x2-y2), ↓ xyz x(x2-3y2) y(3x2-y2)  0.0017                    2.54      Ho +4.02,+4.01
↑ z3 xz2 yz2 z(x2-y2) xyz x(x2-3y2) y(3x2-y2), ↓ yz2 x(x2-3y2) y(3x2-y2)  0.0017                    2.54      Ho +4.02,+4.01

The routes to the ground state at that U, polymorph S18. Each is named for its start, which the run is free to leave. The fillings tried have the nominal charge's count of electrons, or one within an electron of it. Where none of them beat the state that the search began with, an element's lowest filling is that state's
route                          E (eV)         gap (eV)  moments (μB)
lowest of all                  -302356.18999  2.553     Ho +4.02,+4.01
each element's lowest filling  -302356.18999  2.553     Ho +4.02,+4.01
Our code's search              -302356.18847  2.55      Ho +4.02,+4.01
U-ramping                      not converged            none

Unlike fillings after relaxation of the cell and atoms in r²SCAN+U+D4, polymorph S18. The spin orders are calculated on filling 1
state      atoms  volume (Å³ an atom)  space group  E (eV)         gap (eV)  moments (μB)
filling 1  36     48.347               P1           -302359.84749  2.542     Ho +4.02,+4.01
filling 2  36     48.306               P1           -302359.7995   2.42      Ho +4.01,+4.01

The same in HSE06+D4, polymorph S18
state      E (eV)         gap (eV)  moments (μB)
filling 1  -301999.38045  3.144     Ho +4.00,+4.00
filling 2  -301999.38027  3.142     Ho +4.00,+4.00

The primitive cell to which the supercells and wavevectors below refer, and its spins, polymorph S18
a =  11.4801   0.2945  -0.0003  (Å; length 11.484)
b =  -2.7570  11.1438  -0.2780  (Å; length 11.483)
c =  -3.5885  -3.6729  13.6080  (Å; length 14.545)
element  fractional position   moment (μB)
Ho       0.0069 0.9987 0.4675  +4.02
Ho       0.4525 0.4955 0.9883  +4.01

Collinear spin orders in r²SCAN+U, polymorph S18, with the occupation matrices held (which in tests changed such energies by up to about a third): the lowest 14 of 18, each against parallel spins in its own supercell (rows of the matrix on the primitive cell)
supercell    spins  above parallel (meV a primitive cell)  gap (eV)
101/010/002  uddu   -0.042                                 2.55
100/010/001  ud     -0.041                                 2.54
110/020/001  uudd   -0.041                                 2.55
100/011/002  uudd   -0.040                                 2.55
100/020/001  uudd   -0.025                                 2.55
101/011/002  uudd   -0.024                                 2.55
200/010/001  uddu   -0.022                                 2.54
100/010/002  uddu   -0.022                                 2.54
101/011/002  uuud   -0.021                                 2.54
100/011/002  uuud   -0.021                                 2.54
100/010/002  uuud   -0.021                                 2.54
200/010/001  uudd   -0.020                                 2.55
100/020/001  uddu   -0.020                                 2.55
100/010/002  uudd   -0.019                                 2.55

The order that is called the lowest from here on, polymorph S18
ud in 100/010/001
It lies 0.001 meV a primitive cell above uddu in 101/010/002, and is taken because a near-tie goes to the earlier supercell in a fixed list, and to parallel spins.

Heisenberg fit, E = −Σ J s·s′ over pairs of unit spins within 12.99 Å, polymorph S18: 18 orders, rms energy 0.026 meV, rms miss of an order that is left out 0.001 meV
pair   distance (Å)  pairs a cell  J (meV)  error (meV)
Ho–Ho  8.12–8.12     1             -0.011   0.000
Ho–Ho  8.21–8.21     1             -0.009   0.000
Ho–Ho  11.05–11.05   1             0.000    0.000
Ho–Ho  11.33–11.33   1             0.000    0.000
Ho–Ho  11.37–11.37   1             0.000    0.000
Ho–Ho  11.46–11.46   1             -0.001   0.000
Ho–Ho  11.48–11.48   4             -0.000   0.000
Ho–Ho  12.35–12.35   1             0.000    0.000
Ho–Ho  12.58–12.58   1             0.000    0.000

Our DFT code, HSE06, polymorph S18, the lowest order, run in supercell 100/011/002
Crystal: 72 atoms, lattice volume = 3481.018 Å³
Magnetization: 0.0000 μB (616.0000 up, 616.0000 down)
Absolute magnetization: 16.3334 μB (∫|ρ↑−ρ↓|, with the PAW one-centre terms)
E sigma→0 (E₀):  -603979.908014 eV

Our DFT code, HSE06, polymorph S18, a rival (uudd in 100/011/002), run in supercell 100/011/002
Crystal: 72 atoms, lattice volume = 3481.018 Å³
Magnetization: 0.0000 μB (616.0000 up, 616.0000 down)
Absolute magnetization: 16.3337 μB (∫|ρ↑−ρ↓|, with the PAW one-centre terms)
E sigma→0 (E₀):  -603979.908020 eV

That rival above the lowest order, polymorph S18. It is the closest among the orders that fit one supercell with the lowest, kept their moments before the hybrid and differ from it in the fitted pairs' alignments. The hybrid's difference is rounded to a hundredth of a meV
functional  meV a primitive cell
r²SCAN+U    0.001
HSE06       -0.000
other orders that lie below that rival in r²SCAN+U and weren't run in HSE06: 2, the nearest within 0.001 meV of the lowest

No Monte Carlo for polymorph S18, as the fit doesn't determine the couplings: the orders' rms energy is under a tenth of a meV
range of the orders' energies, a spin, over k_B (K): 0.244

The lowest order after its own relaxation in r²SCAN+U+D4, polymorph S18
state         atoms  volume (Å³ an atom)  space group  E (eV)         gap (eV)  moments (μB)
lowest order  36     48.347               P1           -302359.84753  2.545     Ho +4.02,-4.01



Our DFT code, the run with spin–orbit coupling, polymorph S18. Fully relativistic potentials give this energy a zero of its own.
r²SCAN+U gives a shell that isn't half full too little orbital moment, in an f shell by several times, so its orbital and total moments here are unreliable
Magnetization: |M| = 7.9001 μB,  M = (-7.9001, -0.0003, +0.0002) μB
E sigma→0 (E₀):  -301609.137887 eV
--- Hubbard shell moments (per corrected site; Tr N in electrons; μ in μ_B) ---
  shell 0 (Ho): Tr N=10.0052  μ_S=(-3.8870, -0.0002, +0.0001)  μ_L=(-1.0670, -0.0019, +0.0003)  μ=(-4.9540, -0.0021, +0.0003)
  shell 1 (Ho): Tr N=10.0057  μ_S=(-3.8870, -0.0001, +0.0002)  μ_L=(-1.0653, -0.0009, +0.0027)  μ=(-4.9523, -0.0010, +0.0030)

Our DFT code, high-frequency dielectric response in HSE06, polymorph S18
The run gave no tensor, so it sets no share of exact exchange, and the final method is HSE06+D4.

On the structure relaxed in HSE06+D4, polymorph S18 (36 atoms, P1, 45.841 Å³ an atom). The gaps are between the points of a coarse k-mesh, and so are upper limits
method and order          E (eV)         gap (eV)  net moment (μB)  moments (μB)
HSE06+D4, lowest order    -301999.54575  3.197     0.0              Ho +4.00,-4.00
HSE06+D4, parallel spins  -301999.54568  3.195     8.0              Ho +4.00,+4.00

The lowest order's own cell after that relaxation, and its moments over 0.3 μB, polymorph S18
a =  11.2052   0.3646  -0.0232  (Å; length 11.211)
b =  -2.6174  10.9504  -0.2474  (Å; length 11.262)
c =  -3.5537  -3.6124  13.4333  (Å; length 14.357)
element  fractional position   moment (μB)
Ho       0.0139 0.9944 0.4657  +4.00
Ho       0.4498 0.4948 0.9870  -4.00

### Limits

An order is the lowest only among the collinear ones that were tried, and on the one state of the open shells that they started from. Any temperature is for classical spins with fitted couplings. For an open f shell that isn't half filled, those leave out the shell's large anisotropy, and the temperature is no prediction.

## Charges and bonding of Ra2HoIn2I13 in polymorph S18

It is one ordered structure, in space group P1.

Bader's analysis divides space at the surfaces across which the electron density has no gradient, so that each nucleus has a basin. The basins were found in the density of all electrons, rebuilt from the projector-augmented waves, with the weights of Yu and Trinkle in critic2. The smooth valence density was then added up in them, since a grid can't resolve the cusps at the nuclei.

The cell has 36 atoms, and these vectors in Å, which fix the axes x, y and z and all fractional coordinates: a₁ = (11.3511, 0.3437, -0.0542); a₂ = (-2.6747, 11.0560, -0.2771); a₃ = (-3.6276, -3.6810, 13.5269). The 4f electrons of Ho are kept in the core, so their levels, moments and transitions are left out. The density is that of r²SCAN+rVV10 in VASP at 600 eV, on a 2×2×2 mesh of k-points, and is tabulated on a grid of 180×180×216 points.

```
       N       E                     dE             d eps       ncg     rms          rms(c)
DAV:   1    -0.108960991852E+04   -0.10896E+04   -0.10432E+01  5232   0.136E+01    0.605E+00
DAV:   2    -0.108955668624E+04    0.53232E-01   -0.88795E-01  5760   0.919E+00    0.445E+00
DAV:   3    -0.108954062047E+04    0.16066E-01   -0.25966E-01  5760   0.323E+00    0.244E+00
DAV:   4    -0.108954490656E+04   -0.42861E-02   -0.69258E-02  5760   0.218E+00    0.104E+00
DAV:   5    -0.108954611683E+04   -0.12103E-02   -0.14766E-02  5760   0.987E-01    0.752E-01
DAV:   6    -0.108954576265E+04    0.35418E-03   -0.40704E-03  5760   0.558E-01    0.415E-01
DAV:   7    -0.108954569751E+04    0.65140E-04   -0.36510E-03  5760   0.369E-01    0.337E-01
DAV:   8    -0.108954573329E+04   -0.35776E-04   -0.10815E-03  5736   0.264E-01    0.110E-01
DAV:   9    -0.108954576285E+04   -0.29558E-04   -0.28532E-04  3720   0.118E-01    0.115E-01
DAV:  10    -0.108954577429E+04   -0.11443E-04   -0.11740E-04  2704   0.837E-02    0.113E-01
DAV:  11    -0.108954577716E+04   -0.28730E-05   -0.61834E-05  2496   0.848E-02
   1 F= -.10895458E+04 E0= -.10895458E+04  d E =-.714386E-13
```

This is critic2's table, with the atoms in order of atomic number. Volumes are in bohr³, each of 0.14818 Å³. The last column has the valence electrons in each basin, and the columns cp, ncp and mult, which label the sites, aren't used. Nor are Pop and Lap, the sums of the whole density and its Laplacian, which the cusps spoil.

```
* Integrated atomic properties
# Integrable properties 1 to 4
# Id   cp   ncp   Name  Z   mult     Volume            Pop             Lap          electrons
  1    1    1      In   49  --   1.43497166E+02  4.64679912E+01  1.20836208E+00  1.18656012E+01
  2    2    2      In   49  --   1.43966913E+02  4.62282639E+01  3.74110410E-01  1.18599849E+01
  3    3    3      In   49  --   1.42551122E+02  4.68806950E+01  1.45641124E+00  1.18788226E+01
  4    4    4      In   49  --   1.41836779E+02  7.79924713E+01  1.15507671E+01  1.18583375E+01
  5    5    5      I    53  --   3.88391970E+02  5.30149026E+01 -1.52072739E+00  7.47671114E+00
  6    6    6      I    53  --   3.54390796E+02  5.23571504E+01  4.88547754E+00  7.70689692E+00
  7    7    7      I    53  --   4.12008228E+02  5.18504991E+01 -2.21146372E+00  7.66982289E+00
  8    8    8      I    53  --   3.35358107E+02  5.21552042E+01 -2.68862538E+00  7.69206403E+00
  9    9    9      I    53  --   3.56900380E+02  5.22647882E+01 -1.21986169E+00  7.68062208E+00
  10   10   10     I    53  --   4.05769368E+02  5.21903142E+01  2.74382831E+00  7.46550641E+00
  11   11   11     I    53  --   4.13843765E+02  5.15536233E+01  1.93684433E-01  7.49173702E+00
  12   12   12     I    53  --   3.71627795E+02  5.19044005E+01 -1.28010309E+00  7.45213406E+00
  13   13   13     I    53  --   3.93625330E+02  5.22343667E+01  4.39911107E-01  7.37822218E+00
  14   14   14     I    53  --   3.63672772E+02  5.79989296E+01  1.08627233E+01  7.68039162E+00
  15   15   15     I    53  --   3.46593884E+02  5.24161299E+01  1.55092921E+00  7.50498172E+00
  16   16   16     I    53  --   3.95685973E+02  5.16290766E+01 -1.78557612E+00  7.52315105E+00
  17   17   17     I    53  --   3.39102190E+02  5.20238292E+01 -4.10528064E+01  7.57438650E+00
  18   18   18     I    53  --   3.72891469E+02  5.17235235E+01 -8.17523341E-01  7.48758040E+00
  19   19   19     I    53  --   3.62841520E+02  5.19796332E+01 -7.38680041E-02  7.65021850E+00
  20   20   20     I    53  --   3.64604194E+02  5.38860731E+01 -4.32598402E+00  7.70691214E+00
  21   21   21     I    53  --   3.49573107E+02  5.30080999E+01  2.69468605E+00  7.68891784E+00
  22   22   22     I    53  --   3.64700019E+02  5.19945119E+01 -4.62229659E+00  7.68389618E+00
  23   23   23     I    53  --   3.80286283E+02  5.15647865E+01 -2.03971160E+00  7.42553386E+00
  24   24   24     I    53  --   4.15921149E+02  5.20792919E+01 -1.56736059E+01  7.47304435E+00
  25   25   25     I    53  --   3.73605241E+02  5.15974757E+01 -5.08508609E+00  7.42765830E+00
  26   26   26     I    53  --   3.78299303E+02  5.32508544E+01  3.34937097E+00  7.41527376E+00
  27   27   27     I    53  --   3.66086335E+02  5.25229813E+01 -1.18083498E+00  7.68207795E+00
  28   28   28     I    53  --   3.31147846E+02  5.30627403E+01  1.60320354E+00  7.48784045E+00
  29   29   29     I    53  --   4.15010941E+02  6.64182003E+01 -4.57457359E-01  7.45537177E+00
  30   30   30     I    53  --   3.54893757E+02  5.21443451E+01 -2.25688603E+00  7.56801890E+00
  31   31   31     Ho   67  --   1.13803675E+02  6.38430379E+01  1.25055168E+00  7.17573882E+00
  32   32   32     Ho   67  --   1.13407800E+02  6.45301700E+01  1.61804546E-01  7.18371582E+00
  33   33   33     Ra   88  --   2.33984270E+02  8.73511474E+01 -1.77765075E+00  8.43429664E+00
  34   34   34     Ra   88  --   2.38367001E+02  9.76420931E+01  7.80338446E+00  8.42941332E+00
  35   35   35     Ra   88  --   2.37357894E+02  8.06886818E+01  1.58377772E+00  8.43323636E+00
  36   36   36     Ra   88  --   2.30147181E+02  1.24753844E+02  3.63570847E+01  8.43188131E+00
------------------------------------------------------------------------------------------------
  Sum                            1.14457515E+04  2.11520413E+03 -1.11924692E-10  2.92000000E+02
```

critic2 took 29.7 s, reading the grids included, with 16 threads (AMD EPYC).

The basins hold 292.000 of the cell's 292 valence electrons, and fill 1696.09 of its 1696.09 Å³. An atom's charge is the valence count that the calculation gives it, less the electrons N in its basin. Its radius is that of a sphere of the basin's volume.

| Site | Atoms | Fractional position | Valence | N | Charge (e) | Volume (Å³) | Radius (Å) |
| --- | --- | --- | --- | --- | --- | --- | --- |
| Ra1 | 1 | 0.366 0.315 0.621 | 10 | 8.434 | +1.566 | 34.67 | 2.02 |
| Ra2 | 1 | 0.066 0.038 0.795 | 10 | 8.429 | +1.571 | 35.32 | 2.04 |
| Ra3 | 1 | 0.825 0.783 0.052 | 10 | 8.433 | +1.567 | 35.17 | 2.03 |
| Ra4 | 1 | 0.627 0.588 0.319 | 10 | 8.432 | +1.568 | 34.10 | 2.01 |
| Ho1 | 1 | 0.008 0.995 0.467 | 9 | 7.176 | +1.824 | 16.86 | 1.59 |
| Ho2 | 1 | 0.452 0.493 0.986 | 9 | 7.184 | +1.816 | 16.81 | 1.59 |
| In1 | 1 | 0.693 0.242 0.430 | 13 | 11.866 | +1.134 | 21.26 | 1.72 |
| In2 | 1 | 0.931 0.219 0.069 | 13 | 11.860 | +1.140 | 21.33 | 1.72 |
| In3 | 1 | 0.157 0.726 0.939 | 13 | 11.879 | +1.121 | 21.12 | 1.71 |
| In4 | 1 | 0.455 0.728 0.574 | 13 | 11.858 | +1.142 | 21.02 | 1.71 |
| I1 | 1 | 0.233 0.579 0.578 | 7 | 7.477 | -0.477 | 57.55 | 2.40 |
| I2 | 1 | 0.833 0.855 0.558 | 7 | 7.707 | -0.707 | 52.52 | 2.32 |
| I3 | 1 | 0.176 0.132 0.377 | 7 | 7.670 | -0.670 | 61.05 | 2.44 |
| I4 | 1 | 0.033 0.229 0.622 | 7 | 7.692 | -0.692 | 49.69 | 2.28 |
| I5 | 1 | 0.935 0.757 0.305 | 7 | 7.681 | -0.681 | 52.89 | 2.33 |
| I6 | 1 | 0.630 0.183 0.588 | 7 | 7.465 | -0.465 | 60.13 | 2.43 |
| I7 | 1 | 0.903 0.268 0.887 | 7 | 7.492 | -0.492 | 61.33 | 2.45 |
| I8 | 1 | 0.870 0.465 0.472 | 7 | 7.452 | -0.452 | 55.07 | 2.36 |
| I9 | 1 | 0.028 0.398 0.242 | 7 | 7.378 | -0.378 | 58.33 | 2.41 |
| I10 | 1 | 0.229 0.957 0.606 | 7 | 7.680 | -0.680 | 53.89 | 2.34 |
| I11 | 1 | 0.772 0.046 0.337 | 7 | 7.505 | -0.505 | 51.36 | 2.31 |
| I12 | 1 | 0.919 0.719 0.817 | 7 | 7.523 | -0.523 | 58.63 | 2.41 |
| I13 | 1 | 0.585 0.541 0.555 | 7 | 7.574 | -0.574 | 50.25 | 2.29 |
| I14 | 1 | 0.703 0.056 0.045 | 7 | 7.488 | -0.488 | 55.26 | 2.36 |
| I15 | 1 | 0.320 0.418 0.120 | 7 | 7.650 | -0.650 | 53.77 | 2.34 |
| I16 | 1 | 0.563 0.590 0.839 | 7 | 7.707 | -0.707 | 54.03 | 2.35 |
| I17 | 1 | 0.533 0.755 0.122 | 7 | 7.689 | -0.689 | 51.80 | 2.31 |
| I18 | 1 | 0.391 0.235 0.851 | 7 | 7.684 | -0.684 | 54.04 | 2.35 |
| I19 | 1 | 0.134 0.714 0.118 | 7 | 7.426 | -0.426 | 56.35 | 2.38 |
| I20 | 1 | 0.420 0.777 0.393 | 7 | 7.473 | -0.473 | 61.63 | 2.45 |
| I21 | 1 | 0.324 0.918 0.919 | 7 | 7.428 | -0.428 | 55.36 | 2.36 |
| I22 | 1 | 0.592 0.916 0.740 | 7 | 7.415 | -0.415 | 56.06 | 2.37 |
| I23 | 1 | 0.701 0.463 0.089 | 7 | 7.682 | -0.682 | 54.25 | 2.35 |
| I24 | 1 | 0.196 0.507 0.847 | 7 | 7.488 | -0.488 | 49.07 | 2.27 |
| I25 | 1 | 0.495 0.245 0.279 | 7 | 7.455 | -0.455 | 61.50 | 2.45 |
| I26 | 1 | 0.084 0.053 0.061 | 7 | 7.568 | -0.568 | 52.59 | 2.32 |

For an error bar the charges were found again in r²SCAN with lighter settings: 500 eV, a 1×1×1 mesh, a grid of 144×144×180 points and no rVV10.

```
* Integrated atomic properties
# Integrable properties 1 to 4
# Id   cp   ncp   Name  Z   mult     Volume            Pop             Lap          electrons
  1    1    1      In   49  --   1.43477205E+02  4.61784735E+01 -5.11144642E-01  1.18648317E+01
  2    2    2      In   49  --   1.44016753E+02  4.58776782E+01 -3.81561304E+00  1.18602793E+01
  3    3    3      In   49  --   1.42275331E+02  4.58942490E+01  3.93264859E+00  1.18734896E+01
  4    4    4      In   49  --   1.41761160E+02  4.56283964E+01  2.27665550E+00  1.18549211E+01
  5    5    5      I    53  --   3.88404073E+02  5.13168479E+01 -1.96384999E+00  7.47973946E+00
  6    6    6      I    53  --   3.54405391E+02  5.23470904E+01 -1.37900576E+00  7.70732903E+00
  7    7    7      I    53  --   4.12252011E+02  5.26606797E+01  3.41547797E-01  7.67068244E+00
  8    8    8      I    53  --   3.35411080E+02  6.24233767E+01 -6.60867037E+00  7.69588612E+00
  9    9    9      I    53  --   3.57176062E+02  5.48010182E+01  1.41963553E+00  7.68452925E+00
  10   10   10     I    53  --   4.05596959E+02  5.17098283E+01 -4.40286190E+00  7.46513198E+00
  11   11   11     I    53  --   4.14017818E+02  5.16495370E+01  1.35172466E+01  7.49268187E+00
  12   12   12     I    53  --   3.71538030E+02  5.36589811E+01  3.58015268E+00  7.45641799E+00
  13   13   13     I    53  --   3.93646943E+02  5.09799523E+01  2.38588138E-01  7.37588529E+00
  14   14   14     I    53  --   3.63508126E+02  5.38034262E+01  3.28091453E+00  7.68258548E+00
  15   15   15     I    53  --   3.46561859E+02  5.09998335E+01  4.73009196E+00  7.50529915E+00
  16   16   16     I    53  --   3.95742223E+02  5.13630112E+01  2.13126509E+00  7.52238613E+00
  17   17   17     I    53  --   3.39108630E+02  5.86483984E+01  4.54109388E+01  7.57626821E+00
  18   18   18     I    53  --   3.72878196E+02  7.19866969E+01  1.27908244E+00  7.48823875E+00
  19   19   19     I    53  --   3.62733249E+02  5.18980287E+01 -1.35091069E-01  7.64996459E+00
  20   20   20     I    53  --   3.64963655E+02  1.92564187E+02 -8.04402529E+00  7.70801922E+00
  21   21   21     I    53  --   3.49631534E+02  5.30513872E+01  3.38729815E-01  7.69265811E+00
  22   22   22     I    53  --   3.64862434E+02  5.26648626E+01  2.13977333E+00  7.68875941E+00
  23   23   23     I    53  --   3.80031552E+02  5.18814570E+01 -4.12893629E+00  7.42300765E+00
  24   24   24     I    53  --   4.16199824E+02  5.14657097E+01 -1.10368355E+00  7.47398411E+00
  25   25   25     I    53  --   3.73419312E+02  5.10892168E+01 -9.34965232E+00  7.42944645E+00
  26   26   26     I    53  --   3.78253904E+02  5.20059025E+01 -6.50681392E+00  7.41368978E+00
  27   27   27     I    53  --   3.65895902E+02  5.43798195E+01 -7.49371113E+00  7.68382987E+00
  28   28   28     I    53  --   3.31092825E+02  5.15306816E+01 -2.90993127E+01  7.48833214E+00
  29   29   29     I    53  --   4.15117995E+02  5.43239600E+01  1.01548700E+00  7.45373937E+00
  30   30   30     I    53  --   3.54863962E+02  5.24633677E+01  4.40587996E+00  7.56911898E+00
  31   31   31     Ho   67  --   1.13993768E+02  6.95225634E+01 -2.58375012E+00  7.17640769E+00
  32   32   32     Ho   67  --   1.13650868E+02  6.48393488E+01  2.58452822E+00  7.18544049E+00
  33   33   33     Ra   88  --   2.33504686E+02  7.97088866E+01 -2.55122355E+00  8.42607672E+00
  34   34   34     Ra   88  --   2.38456319E+02  7.93561594E+01 -1.67572302E+00  8.42659796E+00
  35   35   35     Ra   88  --   2.37047206E+02  7.99516433E+01  2.93131086E+00  8.42603614E+00
  36   36   36     Ra   88  --   2.30254680E+02  7.91900081E+01 -4.20140815E+00  8.42830830E+00
------------------------------------------------------------------------------------------------
  Sum                            1.14457515E+04  2.17381466E+03 -3.45101725E-11  2.92000000E+02
```

critic2 took 15.5 s, reading the grids included, with 16 threads (AMD EPYC).

Then they were found with those settings in the hybrid HSE06.

```
       N       E                     dE             d eps       ncg     rms          rms(c)
DAV:   1    -0.124911332096E+03   -0.12491E+03   -0.52518E+00   672   0.142E+01    0.291E+00
DAV:   2    -0.124965521265E+03   -0.54189E-01   -0.41996E-01   704   0.228E+00    0.210E+00
DAV:   3    -0.124964615867E+03    0.90540E-03   -0.43329E-02   704   0.140E+00    0.159E+00
DAV:   4    -0.124962426898E+03    0.21890E-02   -0.92382E-03   496   0.564E-01    0.121E+00
DAV:   5    -0.124961171983E+03    0.12549E-02   -0.40831E-03   432   0.485E-01    0.901E-01
DAV:   6    -0.124960470092E+03    0.70189E-03   -0.68136E-04   272   0.354E-01    0.684E-01
DAV:   7    -0.124960065210E+03    0.40488E-03   -0.69180E-04   272   0.353E-01    0.516E-01
DAV:   8    -0.124959852373E+03    0.21284E-03   -0.70533E-04   272   0.396E-01    0.387E-01
DAV:   9    -0.124959760517E+03    0.91855E-04   -0.77554E-04   272   0.379E-01    0.300E-01
DAV:  10    -0.124959740017E+03    0.20501E-04   -0.76686E-04   272   0.412E-01    0.224E-01
DAV:  11    -0.124959760876E+03   -0.20859E-04   -0.76088E-04   272   0.393E-01    0.175E-01
DAV:  12    -0.124959804120E+03   -0.43244E-04   -0.72561E-04   272   0.414E-01    0.131E-01
DAV:  13    -0.124959858091E+03   -0.53970E-04   -0.68781E-04   272   0.378E-01    0.105E-01
DAV:  14    -0.124959914985E+03   -0.56895E-04   -0.62964E-04   224   0.391E-01
   1 F= -.12495991E+03 E0= -.12495991E+03  d E =-.319769E-27
```

```
* Integrated atomic properties
# Integrable properties 1 to 4
# Id   cp   ncp   Name  Z   mult     Volume            Pop             Lap          electrons
  1    1    1      In   49  --   1.43226509E+02  4.61680770E+01 -5.06371600E-01  1.18549975E+01
  2    2    2      In   49  --   1.43800059E+02  4.58683071E+01 -3.67012975E+00  1.18516539E+01
  3    3    3      In   49  --   1.42045440E+02  4.58840776E+01  4.07009017E+00  1.18638686E+01
  4    4    4      In   49  --   1.41510732E+02  4.56181912E+01  1.99925627E+00  1.18453454E+01
  5    5    5      I    53  --   3.88589963E+02  5.13192516E+01 -1.94335755E+00  7.48264910E+00
  6    6    6      I    53  --   3.54270201E+02  5.23471928E+01 -1.39768441E+00  7.70730373E+00
  7    7    7      I    53  --   4.12318150E+02  5.26613743E+01  4.39168527E-01  7.67218592E+00
  8    8    8      I    53  --   3.35272160E+02  6.24234444E+01 -6.60245544E+00  7.69561522E+00
  9    9    9      I    53  --   3.57139269E+02  5.48019621E+01  1.43628513E+00  7.68508404E+00
  10   10   10     I    53  --   4.05632871E+02  5.17112433E+01 -4.37615188E+00  7.46730646E+00
  11   11   11     I    53  --   4.14494566E+02  5.16512426E+01  1.69002120E+01  7.49581978E+00
  12   12   12     I    53  --   3.71617844E+02  5.36610078E+01  3.34400250E+00  7.45889503E+00
  13   13   13     I    53  --   3.93987068E+02  5.09819159E+01  1.91335812E-01  7.37908254E+00
  14   14   14     I    53  --   3.63429228E+02  5.38041922E+01  2.94855229E+00  7.68336446E+00
  15   15   15     I    53  --   3.46405765E+02  5.10008984E+01  4.13717874E+00  7.50653455E+00
  16   16   16     I    53  --   3.96117751E+02  5.13640639E+01  1.66687419E+00  7.52413899E+00
  17   17   17     I    53  --   3.39074956E+02  5.86498447E+01  4.38859377E+01  7.57726267E+00
  18   18   18     I    53  --   3.72921729E+02  7.19890709E+01  2.03592961E+00  7.49139336E+00
  19   19   19     I    53  --   3.62788596E+02  5.19011721E+01 -1.57511359E-01  7.65324863E+00
  20   20   20     I    53  --   3.64861080E+02  1.92563671E+02 -1.47157501E+01  7.70772338E+00
  21   21   21     I    53  --   3.49598817E+02  5.30519651E+01  3.68209596E-01  7.69280951E+00
  22   22   22     I    53  --   3.64825474E+02  5.26647318E+01  2.10586960E+00  7.68858094E+00
  23   23   23     I    53  --   3.80103119E+02  5.18832842E+01 -4.14360420E+00  7.42532717E+00
  24   24   24     I    53  --   4.16495864E+02  5.14672607E+01 -1.05139083E+00  7.47608033E+00
  25   25   25     I    53  --   3.73510332E+02  5.10908531E+01 -9.39941083E+00  7.43170139E+00
  26   26   26     I    53  --   3.78501781E+02  5.20090778E+01 -5.88212353E+00  7.41729921E+00
  27   27   27     I    53  --   3.65804986E+02  5.43797323E+01 -7.25971763E+00  7.68386355E+00
  28   28   28     I    53  --   3.30833037E+02  5.15311412E+01 -2.55713376E+01  7.48902714E+00
  29   29   29     I    53  --   4.15563059E+02  5.43258368E+01  1.01127623E+00  7.45635535E+00
  30   30   30     I    53  --   3.54770412E+02  5.24639767E+01  4.00783712E+00  7.56992828E+00
  31   31   31     Ho   67  --   1.14464781E+02  6.95188591E+01 -2.52963325E+00  7.17186027E+00
  32   32   32     Ho   67  --   1.14123419E+02  6.48358140E+01  2.57083513E+00  7.18080911E+00
  33   33   33     Ra   88  --   2.33074752E+02  7.97128435E+01 -2.07014130E+00  8.42777273E+00
  34   34   34     Ra   88  --   2.38103750E+02  7.93597633E+01 -5.89131978E-01  8.42810457E+00
  35   35   35     Ra   88  --   2.36664935E+02  7.99553598E+01  2.39059521E+00  8.42772518E+00
  36   36   36     Ra   88  --   2.29809071E+02  7.91932773E+01 -3.64354255E+00  8.42928172E+00
------------------------------------------------------------------------------------------------
  Sum                            1.14457515E+04  2.17381398E+03  1.07136522E-11  2.92000000E+02
```

The error bar is the root of the sum of the squares of the two changes in each element's mean. It covers the settings and the choice between these two functionals, and not the choice of how to divide space.

| Element | First run (e) | Lighter settings (e) | HSE06 (e) | ± |
| --- | --- | --- | --- | --- |
| Ra | +1.568 | +1.573 | +1.572 | 0.006 |
| Ho | +1.820 | +1.819 | +1.824 | 0.005 |
| In | +1.134 | +1.137 | +1.146 | 0.010 |
| I | -0.556 | -0.557 | -0.558 | 0.002 |

Hirshfeld's rule divides space otherwise. It shares the density at each point among the atoms in proportion to their free, neutral densities, and usually gives smaller charges. Here it was applied to the smooth valence density of the first run.

```
* Integrated atomic properties
# Integrable properties 1 to 4
# Id   cp   ncp   Name  Z   mult     Volume            Pop             Lap          electrons
  1    1    1      In   49  --   2.47482801E+02  4.73082258E+01  7.45864535E-01  1.26709818E+01
  2    2    2      In   49  --   2.42160667E+02  4.70766132E+01  7.47759159E-01  1.26742135E+01
  3    3    3      In   49  --   2.40280059E+02  4.77083735E+01  6.87386384E-01  1.26714806E+01
  4    4    4      In   49  --   2.37024291E+02  7.88415438E+01  7.02805144E-01  1.26733094E+01
  5    5    5      I    53  --   3.34564741E+02  5.26512779E+01 -4.57310707E-01  7.12655457E+00
  6    6    6      I    53  --   2.90656584E+02  5.18270474E+01 -8.52290735E-01  7.19311856E+00
  7    7    7      I    53  --   3.40868601E+02  5.13716437E+01 -7.09977046E-01  7.20463944E+00
  8    8    8      I    53  --   2.81073001E+02  5.16097128E+01 -8.59329387E-01  7.16426308E+00
  9    9    9      I    53  --   2.93821277E+02  5.17232575E+01 -8.63374140E-01  7.15643772E+00
  10   10   10     I    53  --   3.41398199E+02  5.18158559E+01 -4.92768718E-01  7.10495182E+00
  11   11   11     I    53  --   3.53067111E+02  5.11761323E+01 -4.96519635E-01  7.12764744E+00
  12   12   12     I    53  --   3.26326901E+02  5.15508256E+01 -4.41998046E-01  7.11202086E+00
  13   13   13     I    53  --   3.56079036E+02  5.19846548E+01 -2.29089326E-01  7.13836132E+00
  14   14   14     I    53  --   3.00008644E+02  5.74741058E+01 -8.06341499E-01  7.17081725E+00
  15   15   15     I    53  --   2.97511786E+02  5.19861242E+01 -5.54699286E-01  7.08920857E+00
  16   16   16     I    53  --   3.29456809E+02  5.11749075E+01 -6.54601135E-01  7.08572455E+00
  17   17   17     I    53  --   2.81595664E+02  5.15478815E+01 -7.12019774E-01  7.11701396E+00
  18   18   18     I    53  --   3.23918816E+02  5.13502066E+01 -4.82302128E-01  7.12819569E+00
  19   19   19     I    53  --   3.05146873E+02  5.15160226E+01 -6.76768960E-01  7.19908910E+00
  20   20   20     I    53  --   2.94552326E+02  5.33435080E+01 -8.75161584E-01  7.18184708E+00
  21   21   21     I    53  --   2.93950329E+02  5.24714339E+01 -8.31353648E-01  7.16893823E+00
  22   22   22     I    53  --   2.98272499E+02  5.14494086E+01 -8.72215270E-01  7.15670993E+00
  23   23   23     I    53  --   3.32380391E+02  5.12073658E+01 -4.38151447E-01  7.08274445E+00
  24   24   24     I    53  --   3.61171320E+02  5.17108122E+01 -4.60056478E-01  7.11803108E+00
  25   25   25     I    53  --   3.27759242E+02  5.12449425E+01 -4.30995517E-01  7.08965663E+00
  26   26   26     I    53  --   3.34289392E+02  5.29720761E+01 -2.86306712E-01  7.14643126E+00
  27   27   27     I    53  --   3.01164813E+02  5.19861992E+01 -8.30817613E-01  7.16166985E+00
  28   28   28     I    53  --   2.88376896E+02  5.26353055E+01 -5.37102215E-01  7.07545238E+00
  29   29   29     I    53  --   3.59417626E+02  6.60623598E+01 -4.50941630E-01  7.11344799E+00
  30   30   30     I    53  --   2.98483245E+02  5.16711630E+01 -7.02057435E-01  7.11205081E+00
  31   31   31     Ho   67  --   2.55950366E+02  6.52828578E+01  1.82508293E+00  8.58147348E+00
  32   32   32     Ho   67  --   2.48096135E+02  6.59680765E+01  1.80333038E+00  8.58775056E+00
  33   33   33     Ra   88  --   4.45734220E+02  8.86165546E+01  2.36779576E+00  9.65411581E+00
  34   34   34     Ra   88  --   4.34044348E+02  9.89013520E+01  2.35741687E+00  9.64408295E+00
  35   35   35     Ra   88  --   4.33011893E+02  8.19474868E+01  2.35358615E+00  9.64695510E+00
  36   36   36     Ra   88  --   4.16654624E+02  1.26038812E+02  2.41352276E+00  9.67061361E+00
------------------------------------------------------------------------------------------------
  Sum                            1.14457515E+04  2.11520413E+03 -1.62198255E-09  2.92000000E+02
```

critic2 took 47.2 s, reading the grids included, with 16 threads (AMD EPYC).

| Element | Valence | Mean N | Hirshfeld charge (e) | Bader charge (e) |
| --- | --- | --- | --- | --- |
| Ra | 10 | 9.654 | +0.346 | +1.568 |
| Ho | 9 | 8.585 | +0.415 | +1.820 |
| In | 13 | 12.672 | +0.328 | +1.134 |
| I | 7 | 7.136 | -0.136 | -0.556 |

The nominal charges are oxidation states that were assumed with the composition, and not calculated, so they need not be this structure's. Against them the mean Bader charges are Ra +1.57 for +2 (78%), Ho +1.82 for +3 (61%), In +1.13 for +3 (38%) and I -0.56 for -1 (56%).

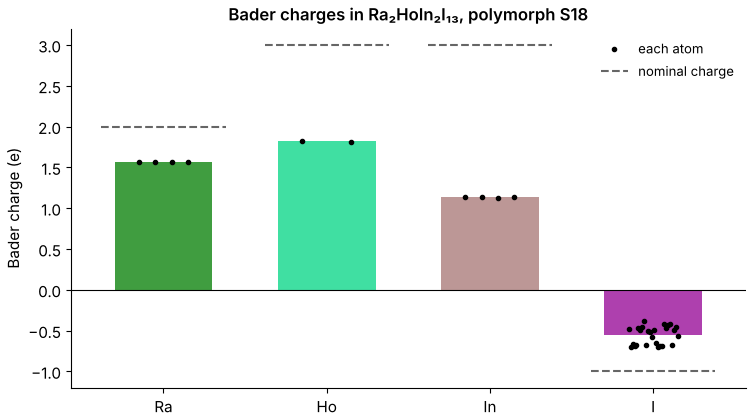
The Bader charge of each atom (dots) and each element's mean (bars), with the assumed nominal charges (dashed).

Neighbours are pairs with no third atom in the sphere that they span, and within 1.2 times either atom's nearest distance, with each distance scaled by the two covalent radii. A contact with under a fifth of the density of the densest one between the same elements is left out, as is one whose line dips twice. Along each pair's straight line the density of all electrons was interpolated, and its least value found. That lies close to the bond critical point of an unbent bond. It is low where closed shells touch, and higher where electrons are shared. Its place divides the distance into two radii.

| Pair | Distance (Å) | In the cell | Least density (e/Å³) | First radius (Å) | Second radius (Å) |
| --- | --- | --- | --- | --- | --- |
| In2–I9 | 2.672 | 1 | 0.449 | 1.23 | 1.44 |
| In3–I21 | 2.700 | 1 | 0.427 | 1.24 | 1.46 |
| In4–I22 | 2.700 | 1 | 0.429 | 1.24 | 1.46 |
| In3–I19 | 2.704 | 1 | 0.425 | 1.24 | 1.46 |
| In1–I25 | 2.715 | 1 | 0.418 | 1.25 | 1.47 |
| In1–I8 | 2.729 | 1 | 0.406 | 1.26 | 1.47 |
| In1–I6 | 2.734 | 1 | 0.402 | 1.26 | 1.48 |
| In4–I1 | 2.748 | 1 | 0.394 | 1.26 | 1.48 |
| In4–I20 | 2.750 | 1 | 0.392 | 1.27 | 1.49 |
| In2–I14 | 2.754 | 1 | 0.388 | 1.27 | 1.49 |
| In3–I24 | 2.754 | 1 | 0.384 | 1.24 | 1.51 |
| In2–I7 | 2.756 | 1 | 0.387 | 1.27 | 1.49 |
| In3–I12 | 2.789 | 1 | 0.365 | 1.26 | 1.53 |
| In1–I11 | 2.791 | 1 | 0.359 | 1.26 | 1.54 |
| In2–I26 | 2.818 | 1 | 0.343 | 1.27 | 1.55 |
| In4–I13 | 2.824 | 1 | 0.339 | 1.27 | 1.55 |
| Ho2–I15 | 2.906 | 1 | 0.322 | 1.34 | 1.57 |
| Ho1–I10 | 2.949 | 1 | 0.296 | 1.36 | 1.59 |
| Ho1–I3 | 2.951 | 1 | 0.297 | 1.36 | 1.59 |
| Ho2–I23 | 2.961 | 1 | 0.291 | 1.36 | 1.60 |
| Ho1–I5 | 2.985 | 1 | 0.275 | 1.37 | 1.61 |
| Ho2–I18 | 2.994 | 1 | 0.270 | 1.38 | 1.62 |
| Ho2–I17 | 3.000 | 1 | 0.269 | 1.38 | 1.62 |
| Ho1–I4 | 3.010 | 1 | 0.263 | 1.38 | 1.63 |
| Ho2–I16 | 3.027 | 1 | 0.256 | 1.39 | 1.63 |
| Ho1–I2 | 3.034 | 1 | 0.254 | 1.40 | 1.64 |
| Ho1–I11 | 3.088 | 1 | 0.222 | 1.39 | 1.70 |
| Ho2–I24 | 3.114 | 1 | 0.210 | 1.40 | 1.71 |
| Ra1–I3 | 3.540 | 1 | 0.126 | 1.70 | 1.84 |
| Ra1–I18 | 3.590 | 1 | 0.114 | 1.72 | 1.87 |
| Ra3–I16 | 3.590 | 1 | 0.112 | 1.72 | 1.87 |
| Ra2–I2 | 3.615 | 1 | 0.107 | 1.74 | 1.88 |
| Ra3–I5 | 3.638 | 1 | 0.103 | 1.75 | 1.89 |
| Ra2–I4 | 3.642 | 1 | 0.105 | 1.75 | 1.89 |
| Ra1–I13 | 3.654 | 1 | 0.101 | 1.75 | 1.90 |
| Ra3–I14 | 3.665 | 1 | 0.102 | 1.76 | 1.91 |
| Ra3–I19 | 3.672 | 1 | 0.100 | 1.76 | 1.91 |
| Ra3–I17 | 3.679 | 1 | 0.099 | 1.77 | 1.91 |
| Ra2–I18 | 3.683 | 1 | 0.095 | 1.77 | 1.92 |
| Ra2–I21 | 3.690 | 1 | 0.097 | 1.77 | 1.92 |
| Ra4–I13 | 3.706 | 1 | 0.091 | 1.78 | 1.93 |
| Ra4–I20 | 3.709 | 1 | 0.094 | 1.78 | 1.93 |
| Ra1–I6 | 3.710 | 1 | 0.092 | 1.78 | 1.93 |
| Ra1–I4 | 3.710 | 1 | 0.092 | 1.78 | 1.93 |
| Ra4–I5 | 3.710 | 1 | 0.091 | 1.78 | 1.93 |
| Ra4–I23 | 3.713 | 1 | 0.092 | 1.78 | 1.93 |
| Ra1–I1 | 3.720 | 1 | 0.092 | 1.79 | 1.93 |
| Ra4–I15 | 3.724 | 1 | 0.091 | 1.79 | 1.94 |
| Ra2–I7 | 3.727 | 1 | 0.091 | 1.79 | 1.94 |
| Ra1–I16 | 3.742 | 1 | 0.084 | 1.80 | 1.95 |
| Ra3–I26 | 3.743 | 1 | 0.088 | 1.80 | 1.95 |
| Ra2–I10 | 3.746 | 1 | 0.088 | 1.80 | 1.95 |
| Ra4–I25 | 3.746 | 1 | 0.087 | 1.80 | 1.95 |
| Ra4–I8 | 3.762 | 1 | 0.085 | 1.81 | 1.96 |
| Ra2–I26 | 3.766 | 1 | 0.084 | 1.81 | 1.96 |
| Ra2–I12 | 3.785 | 1 | 0.080 | 1.82 | 1.97 |
| Ra4–I17 | 3.799 | 1 | 0.079 | 1.82 | 1.98 |
| Ra3–I12 | 3.809 | 1 | 0.077 | 1.83 | 1.98 |
| Ra3–I23 | 3.822 | 1 | 0.077 | 1.80 | 2.03 |
| Ra4–I2 | 3.881 | 1 | 0.065 | 1.86 | 2.02 |
| Ra1–I10 | 3.994 | 1 | 0.056 | 1.88 | 2.12 |
| Ra4–Ho2 | 4.511 | 1 | 0.036 | 2.12 | 2.39 |
| Ra1–Ho1 | 4.526 | 1 | 0.037 | 2.13 | 2.40 |
| Ra2–Ho1 | 4.529 | 1 | 0.037 | 2.13 | 2.40 |
| Ra3–Ho2 | 4.533 | 1 | 0.036 | 2.13 | 2.40 |

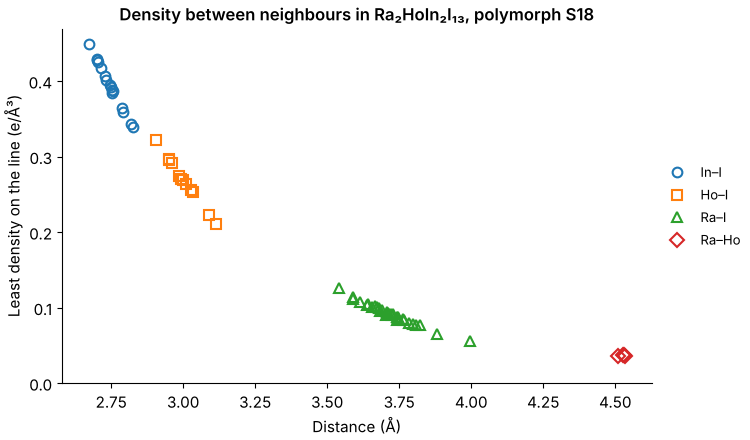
The least electron density on the straight line between each pair of neighbours, against their distance.

This is the density in e/Å³ along the densest contact of each pair of elements, against the share of the way from the first atom to the second.

| Share | In–I, 2.67 Å | Ho–I, 2.91 Å | Ra–I, 3.54 Å | Ra–Ho, 4.53 Å |
| --- | --- | --- | --- | --- |
| 0.15 | 20.6 | 18.9 | 11.2 | 3.82 |
| 0.20 | 9.88 | 6.35 | 3.21 | 1.32 |
| 0.25 | 3.88 | 2.93 | 1.43 | 0.552 |
| 0.30 | 1.58 | 1.36 | 0.729 | 0.221 |
| 0.35 | 0.782 | 0.666 | 0.372 | 0.0917 |
| 0.40 | 0.518 | 0.398 | 0.201 | 0.049 |
| 0.45 | 0.451 | 0.324 | 0.135 | 0.0381 |
| 0.50 | 0.467 | 0.344 | 0.131 | 0.0383 |
| 0.55 | 0.537 | 0.422 | 0.169 | 0.0426 |
| 0.60 | 0.664 | 0.556 | 0.251 | 0.0493 |
| 0.65 | 0.883 | 0.759 | 0.389 | 0.0623 |
| 0.70 | 1.38 | 1.11 | 0.615 | 0.106 |
| 0.75 | 2.98 | 2.08 | 1.02 | 0.292 |
| 0.80 | 8.93 | 5.97 | 2.31 | 1.05 |
| 0.85 | 25.9 | 20.2 | 9.18 | 3.7 |

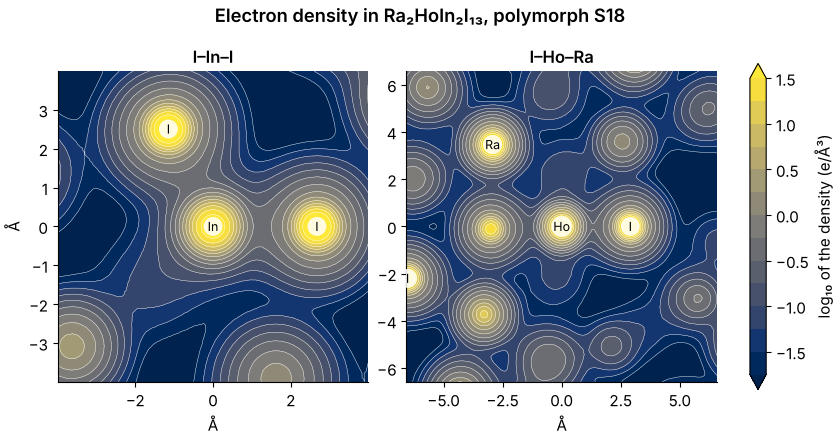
The density of all electrons in planes through I–In–I and I–Ho–Ra, with contours a quarter of a decade apart. Atoms within 0.35 Å of a plane are labelled.

The electron localisation function, ELF, is near 1 where electrons pair, 0.5 in a uniform gas, and near 0 between closed shells. It was found from the smooth valence orbitals on a grid of 70×70×90 points, so it is only qualitative near a nucleus, and means nothing inside the cores. These are its values along the same lines.

| Share | In–I | Ho–I | Ra–I | Ra–Ho |
| --- | --- | --- | --- | --- |
| 0.25 | 0.15 | 0.36 | 0.89 | 0.82 |
| 0.30 | 0.23 | 0.38 | 0.84 | 0.56 |
| 0.35 | 0.23 | 0.31 | 0.66 | 0.14 |
| 0.40 | 0.25 | 0.26 | 0.29 | 0.04 |
| 0.45 | 0.40 | 0.34 | 0.12 | 0.03 |
| 0.50 | 0.63 | 0.56 | 0.18 | 0.04 |
| 0.55 | 0.75 | 0.77 | 0.49 | 0.05 |
| 0.60 | 0.79 | 0.84 | 0.76 | 0.05 |
| 0.65 | 0.78 | 0.86 | 0.85 | 0.03 |
| 0.70 | 0.75 | 0.85 | 0.87 | 0.04 |
| 0.75 | 0.70 | 0.82 | 0.87 | 0.14 |

| Pair | Mean ELF where the density is least |
| --- | --- |
| In–I | 0.41 |
| Ho–I | 0.33 |
| Ra–I | 0.09 |
| Ra–Ho | 0.03 |

Its maxima above 0.6 that lie over 0.45 Å from every nucleus mark bonding pairs, lone pairs, or the closed outer shell of an anion or a cation. One this close to a heavy atom can lie inside its core. In a void with almost no density the function is unreliable. Those over 0.5 Å beyond the nearest atom's covalent radius aren't listed. This is the highest beside each site.

| Nearest site | ELF | Fractional position | Distance (Å) | Next nearest | Its distance (Å) |
| --- | --- | --- | --- | --- | --- |
| I24 | 0.92 | 0.129 0.443 0.856 | 0.99 | I7 | 3.10 |
| I21 | 0.92 | 0.371 0.971 0.989 | 1.00 | In3 | 3.11 |
| I8 | 0.92 | 0.886 0.500 0.544 | 1.00 | In1 | 3.09 |
| I19 | 0.92 | 0.129 0.629 0.111 | 0.94 | In3 | 3.00 |
| I1 | 0.92 | 0.214 0.629 0.633 | 0.98 | In4 | 3.14 |
| I26 | 0.92 | 0.157 0.086 0.122 | 0.98 | In2 | 3.24 |
| I9 | 0.92 | 0.114 0.386 0.267 | 1.00 | In2 | 3.02 |
| I20 | 0.92 | 0.457 0.871 0.411 | 1.02 | In4 | 3.15 |
| I13 | 0.92 | 0.671 0.571 0.611 | 1.03 | In4 | 3.31 |
| I12 | 0.92 | 0.900 0.643 0.767 | 0.95 | In3 | 3.11 |
| I11 | 0.92 | 0.700 0.971 0.322 | 0.99 | In1 | 3.17 |
| I14 | 0.92 | 0.671 0.086 0.100 | 0.98 | In2 | 3.22 |
| I6 | 0.92 | 0.600 0.086 0.567 | 1.04 | In1 | 3.16 |
| I22 | 0.92 | 0.557 0.886 0.789 | 0.98 | In4 | 3.02 |
| I25 | 0.92 | 0.514 0.200 0.222 | 0.97 | In1 | 3.04 |
| I7 | 0.92 | 0.814 0.243 0.856 | 0.94 | In2 | 3.12 |
| Ra1 | 0.91 | 0.371 0.329 0.567 | 0.85 | I3 | 3.11 |
| Ra2 | 0.91 | 0.986 0.029 0.789 | 0.88 | I7 | 3.24 |
| Ra3 | 0.91 | 0.786 0.800 0.000 | 0.86 | I16 | 3.10 |
| Ra4 | 0.91 | 0.557 0.571 0.333 | 0.87 | I20 | 3.17 |
| I18 | 0.91 | 0.457 0.200 0.878 | 0.95 | Ho2 | 3.40 |
| I23 | 0.91 | 0.714 0.386 0.056 | 0.98 | In2 | 3.40 |
| I5 | 0.91 | 0.000 0.714 0.311 | 0.95 | Ho1 | 3.47 |
| I4 | 0.91 | 0.971 0.271 0.600 | 0.96 | I8 | 3.35 |
| I16 | 0.91 | 0.529 0.657 0.822 | 0.96 | I22 | 3.41 |
| I2 | 0.90 | 0.771 0.900 0.567 | 0.97 | Ho1 | 3.46 |
| I17 | 0.90 | 0.486 0.814 0.133 | 0.97 | Ho2 | 3.71 |
| I3 | 0.90 | 0.129 0.171 0.333 | 0.96 | Ho1 | 3.40 |
| I15 | 0.90 | 0.257 0.457 0.133 | 0.95 | I9 | 3.40 |
| I10 | 0.90 | 0.257 0.886 0.578 | 0.98 | In4 | 3.16 |

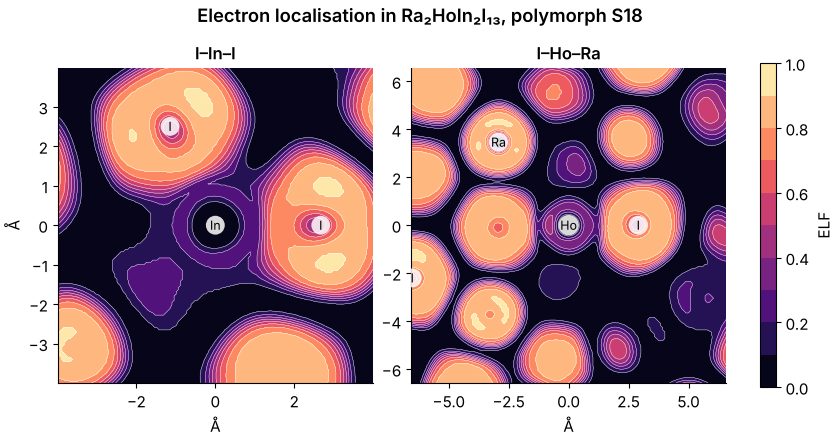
The electron localisation function of the valence electrons in planes through I–In–I and I–Ho–Ra. Atoms within 0.35 Å of a plane are labelled, and values inside their cores mean nothing. Any specks or ragged edges where the density is low are numerical noise.

VASP averages an electron's electrostatic energy in the smooth density over a small sphere round each nucleus. Between atoms of one element, a lower energy tends to bind the core electrons more tightly. It isn't a core level, which also feels exchange and correlation, and the true shape of the atom's own shells inside its sphere. So calculated core levels can split by more or less. These are VASP's values in eV, with the atoms in order of atomic number.

```
 average (electrostatic) potential at core
       1 -82.6476       2 -82.5477       3 -82.8641       4 -82.5341       5 -98.4816
       6 -98.1933       7 -97.9874       8 -98.4343       9 -98.4510      10 -98.6865
      11 -98.6059      12 -98.5331      13 -98.2044      14 -98.2419      15 -98.8241
      16 -98.9615      17 -98.6880      18 -98.5076      19 -98.0103      20 -98.3311
      21 -98.3705      22 -98.4748      23 -98.8136      24 -98.5136      25 -98.7903
      26 -98.3221      27 -98.3060      28 -99.0050      29 -98.4990      30 -98.7567
      31 -39.8105      32 -39.8151      33 -64.9994      34 -65.1450      35 -65.1315
      36 -64.9742
```

| Site | Energy at the core (eV) | Below the element's mean (eV) | Madelung potential of the Bader charges (V) | Of the nominal charges (V) |
| --- | --- | --- | --- | --- |
| Ra1 | -64.999 | -0.06 | -8.36 | -11.31 |
| Ra2 | -65.145 | +0.08 | -8.10 | -10.85 |
| Ra3 | -65.132 | +0.07 | -7.98 | -10.69 |
| Ra4 | -64.974 | -0.09 | -8.32 | -11.24 |
| Ho1 | -39.810 | 0.00 | -11.12 | -18.15 |
| Ho2 | -39.815 | 0.00 | -10.80 | -17.74 |
| In1 | -82.648 | 0.00 | -8.12 | -19.46 |
| In2 | -82.548 | -0.10 | -8.28 | -19.71 |
| In3 | -82.864 | +0.22 | -7.33 | -18.47 |
| In4 | -82.534 | -0.11 | -8.54 | -20.01 |
| I1 | -98.482 | -0.02 | +2.92 | +7.04 |
| I2 | -98.193 | -0.31 | +5.97 | +8.54 |
| I3 | -97.987 | -0.51 | +5.13 | +7.51 |
| I4 | -98.434 | -0.07 | +6.09 | +8.74 |
| I5 | -98.451 | -0.05 | +5.65 | +7.56 |
| I6 | -98.686 | +0.19 | +3.24 | +7.81 |
| I7 | -98.606 | +0.11 | +3.47 | +7.83 |
| I8 | -98.533 | +0.03 | +2.71 | +6.87 |
| I9 | -98.204 | -0.30 | +1.48 | +5.95 |
| I10 | -98.242 | -0.26 | +5.58 | +8.23 |
| I11 | -98.824 | +0.32 | +4.63 | +10.06 |
| I12 | -98.962 | +0.46 | +4.54 | +9.06 |
| I13 | -98.688 | +0.19 | +4.87 | +9.31 |
| I14 | -98.508 | +0.01 | +3.08 | +7.08 |
| I15 | -98.010 | -0.49 | +5.04 | +7.67 |
| I16 | -98.331 | -0.17 | +6.28 | +8.94 |
| I17 | -98.371 | -0.13 | +5.94 | +8.52 |
| I18 | -98.475 | -0.02 | +5.80 | +7.80 |
| I19 | -98.814 | +0.31 | +3.07 | +7.82 |
| I20 | -98.514 | +0.01 | +3.00 | +7.32 |
| I21 | -98.790 | +0.29 | +2.89 | +7.44 |
| I22 | -98.322 | -0.18 | +1.97 | +6.26 |
| I23 | -98.306 | -0.19 | +5.90 | +8.60 |
| I24 | -99.005 | +0.51 | +4.68 | +10.23 |
| I25 | -98.499 | 0.00 | +2.97 | +7.42 |
| I26 | -98.757 | +0.26 | +4.97 | +9.48 |

The Madelung potentials are Ewald sums over point charges at the other nuclei. A higher one binds electrons more tightly, but it leaves out the atom's own charge and the shapes of its neighbours, so it need not follow small shifts. Their energy, E = ½ Σ qV, is -2.69 eV per atom with the Bader charges and -8.86 with the nominal ones.

## Thermal conductivity of the lattice of polymorph S18

The potential here is PET-MAD (pet-mad-s v1.6.0), an open one that learned r²SCAN and covers these elements. It has no spin–orbit coupling, and no bar covers that. Ra is given a mass of 226.03, and the heat and damage of radioactive decay are left out.

Phonons carry heat in two ways. Each mode travels as a particle until it is scattered, which gives κ = Σ c·v·v·τ/V from its heat capacity c, group velocity v and lifetime τ. Where branches lie closer together than their widths, heat also passes between them like a wave. That second part, the coherence, comes from the terms of the Green–Kubo formula that join two different branches at one wave vector, each weighted by a Lorentzian of their difference in frequency with the sum of their widths. It is negligible in simple crystals, but its share grows with temperature, and it can dominate in large or soft cells. Both need the modes' widths, and so the cubic part of the energy.

### Polymorph S18

The structure (36 atoms in the primitive cell) is at rest in the potential, and its harmonic constants come from a supercell of 144 atoms.

#### How anharmonic it is

Six supercells were drawn at each temperature from the harmonic phonons' own distribution of displacements, with zero-point motion and without modes under 0.3 THz. The measure is the rms of the force that the harmonic constants miss, over the rms of the whole force. Perturbation theory is taken here to be rough where that passes 0.4.

| T (K) | All atoms | In | I | Ho | Ra |
| --- | --- | --- | --- | --- | --- |
| 100 | 0.237 | 0.208 | 0.248 | 0.202 | 0.301 |
| 300 | 0.396 | 0.368 | 0.402 | 0.347 | 0.478 |
| 600 | 0.545 | 0.484 | 0.555 | 0.450 | 0.623 |

#### Third-order force constants

Each atom of the primitive cell was moved by ±0.03 Å along each axis, together with each atom within 6.63 Å of it, in a supercell of 72 atoms. That took 29,952 supercells. From the force F on a third atom, Φ = −[F(+,+) − F(+,−) − F(−,+) + F(−,−)]/(4h²), where h is the step. The constants were kept for the 9,918 ordered sets of three atoms, the first in the primitive cell, that all lie within that range of one another. They should not depend on the order of the three, and averaging over the orders changed them by 1.75%. They should also sum to zero over any one atom, since moving the whole crystal costs nothing. The cut-off breaks that rule slightly, and restoring it changed them by 2.34%.

#### Widths

A mode decays into two others, or merges with one, at a rate given by the golden rule, and its width is that rate over 2π. The sum runs over a mesh of 120 wave vectors, of which 62 are distinct, with tetrahedra for the conservation of energy. Natural isotopes add a width that doesn't depend on temperature. Widths here are full widths in THz, and a lifetime is τ = 1/(2π × width). These are the optical modes at Γ. The rule fails for a mode that is wider than its frequency, and overstates the isotopes' width in a flat branch. No separate long-range electric term is added to the phonons, so the splitting of longitudinal from transverse optical modes is missing at Γ and rough near it.

| Mode | THz | Width at 100 K | 300 K | 600 K | From isotopes | Lifetime at 300 K (ps) |
| --- | --- | --- | --- | --- | --- | --- |
| 4 | 0.41 | 0.0538 | 0.1639 | 0.3283 | 0.0000 | 0.971 |
| 5 | 0.46 | 0.0794 | 0.2425 | overdamped | 0.0000 | 0.656 |
| 6 | 0.51 | 0.0538 | 0.1643 | 0.3291 | 0.0000 | 0.969 |
| 7 | 0.53 | 0.1470 | 0.4477 | overdamped | 0.0000 | 0.355 |
| 8 | 0.58 | 0.0864 | 0.2637 | 0.5282 | 0.0000 | 0.604 |
| 9 | 0.60 | 0.0573 | 0.1747 | 0.3499 | 0.0000 | 0.911 |
| 10 | 0.61 | 0.1634 | 0.4964 | overdamped | 0.0000 | 0.321 |
| 11 | 0.68 | 0.0538 | 0.1640 | 0.3285 | 0.0000 | 0.970 |
| 12 | 0.69 | 0.0769 | 0.2353 | 0.4714 | 0.0000 | 0.676 |
| 13 | 0.70 | 0.0734 | 0.2243 | 0.4494 | 0.0000 | 0.710 |
| 14 | 0.72 | 0.0503 | 0.1538 | 0.3082 | 0.0000 | 1.03 |
| 15 | 0.74 | 0.1129 | 0.3427 | 0.6863 | 0.0000 | 0.464 |
| 16 | 0.76 | 0.1688 | 0.5136 | overdamped | 0.0000 | 0.310 |
| 17 | 0.82 | 0.1081 | 0.3302 | 0.6616 | 0.0000 | 0.482 |
| 18 | 0.82 | 0.2676 | 0.8128 | overdamped | 0.0000 | 0.196 |
| 19 | 0.84 | 0.0586 | 0.1783 | 0.3571 | 0.0000 | 0.893 |
| 20 | 0.88 | 0.2081 | 0.6316 | overdamped | 0.0000 | 0.252 |
| 21 | 0.91 | 0.1249 | 0.3790 | 0.7587 | 0.0000 | 0.420 |
| 22 | 0.92 | 0.1067 | 0.3249 | 0.6506 | 0.0000 | 0.490 |
| 23 | 0.96 | 0.0767 | 0.2331 | 0.4667 | 0.0000 | 0.683 |
| 24 | 0.97 | 0.1476 | 0.4478 | 0.8965 | 0.0000 | 0.355 |
| 25 | 1.00 | 0.1034 | 0.3145 | 0.6298 | 0.0000 | 0.506 |
| 26 | 1.02 | 0.1052 | 0.3188 | 0.6382 | 0.0000 | 0.499 |
| 27 | 1.05 | 0.1713 | 0.5179 | 1.0365 | 0.0000 | 0.307 |
| 28 | 1.06 | 0.1383 | 0.4188 | 0.8384 | 0.0000 | 0.380 |
| 29 | 1.09 | 0.0685 | 0.2071 | 0.4146 | 0.0000 | 0.768 |
| 30 | 1.09 | 0.1047 | 0.3169 | 0.6344 | 0.0000 | 0.502 |
| 31 | 1.13 | 0.0783 | 0.2368 | 0.4740 | 0.0000 | 0.672 |
| 32 | 1.15 | 0.3603 | 1.0880 | overdamped | 0.0000 | 0.146 |
| 33 | 1.18 | 0.0648 | 0.1969 | 0.3943 | 0.0000 | 0.808 |
| 34 | 1.19 | 0.0792 | 0.2392 | 0.4787 | 0.0000 | 0.665 |
| 35 | 1.23 | 0.2069 | 0.6234 | overdamped | 0.0000 | 0.255 |
| 36 | 1.27 | 0.0890 | 0.2680 | 0.5362 | 0.0000 | 0.594 |
| 37 | 1.27 | 0.2520 | 0.7611 | overdamped | 0.0000 | 0.209 |
| 38 | 1.29 | 0.0800 | 0.2427 | 0.4860 | 0.0000 | 0.656 |
| 39 | 1.30 | 0.1273 | 0.3829 | 0.7659 | 0.0000 | 0.416 |
| 40 | 1.33 | 0.3373 | 1.0129 | overdamped | 0.0000 | 0.157 |
| 41 | 1.36 | 0.0823 | 0.2487 | 0.4977 | 0.0000 | 0.640 |
| 42 | 1.38 | 0.1479 | 0.4448 | 0.8898 | 0.0000 | 0.358 |
| 43 | 1.40 | 0.1283 | 0.3863 | 0.7728 | 0.0000 | 0.412 |
| 44 | 1.41 | 0.2319 | 0.6948 | 1.3895 | 0.0000 | 0.229 |
| 45 | 1.42 | 0.1174 | 0.3531 | 0.7063 | 0.0000 | 0.451 |
| 46 | 1.45 | 0.1082 | 0.3249 | 0.6499 | 0.0000 | 0.490 |
| 47 | 1.47 | 0.1475 | 0.4427 | 0.8855 | 0.0000 | 0.359 |
| 48 | 1.50 | 0.0953 | 0.2867 | 0.5736 | 0.0000 | 0.555 |
| 49 | 1.53 | 0.1045 | 0.3150 | 0.6303 | 0.0000 | 0.505 |
| 50 | 1.53 | 0.1016 | 0.3053 | 0.6107 | 0.0000 | 0.521 |
| 51 | 1.58 | 0.1785 | 0.5353 | 1.0707 | 0.0000 | 0.297 |
| 52 | 1.58 | 0.1029 | 0.3084 | 0.6168 | 0.0000 | 0.516 |
| 53 | 1.60 | 0.1342 | 0.4036 | 0.8075 | 0.0000 | 0.394 |
| 54 | 1.63 | 0.1523 | 0.4545 | 0.9086 | 0.0000 | 0.350 |
| 55 | 1.64 | 0.1120 | 0.3362 | 0.6725 | 0.0000 | 0.473 |
| 56 | 1.66 | 0.1108 | 0.3328 | 0.6658 | 0.0000 | 0.478 |
| 57 | 1.67 | 0.1261 | 0.3764 | 0.7525 | 0.0000 | 0.423 |
| 58 | 1.69 | 0.2950 | 0.8803 | overdamped | 0.0000 | 0.181 |
| 59 | 1.71 | 0.1259 | 0.3757 | 0.7511 | 0.0000 | 0.424 |
| 60 | 1.75 | 0.0783 | 0.2340 | 0.4678 | 0.0000 | 0.680 |
| 61 | 1.78 | 0.2956 | 0.8798 | 1.7584 | 0.0000 | 0.181 |
| 62 | 1.80 | 0.1796 | 0.5351 | 1.0696 | 0.0000 | 0.297 |
| 63 | 1.82 | 0.1838 | 0.5479 | 1.0952 | 0.0000 | 0.290 |
| 64 | 1.84 | 0.2604 | 0.7758 | 1.5505 | 0.0000 | 0.205 |
| 65 | 1.87 | 0.0653 | 0.1955 | 0.3910 | 0.0000 | 0.814 |
| 66 | 1.88 | 0.1937 | 0.5778 | 1.1551 | 0.0000 | 0.275 |
| 67 | 1.89 | 0.0738 | 0.2204 | 0.4405 | 0.0000 | 0.722 |
| 68 | 1.93 | 0.0985 | 0.2938 | 0.5874 | 0.0000 | 0.542 |
| 69 | 1.97 | 0.1712 | 0.5109 | 1.0215 | 0.0000 | 0.311 |
| 70 | 1.99 | 0.0802 | 0.2406 | 0.4813 | 0.0000 | 0.661 |
| 71 | 2.01 | 0.1058 | 0.3149 | 0.6293 | 0.0000 | 0.505 |
| 72 | 2.04 | 0.2729 | 0.8093 | 1.6168 | 0.0000 | 0.197 |
| 73 | 2.08 | 0.1763 | 0.5229 | 1.0446 | 0.0000 | 0.304 |
| 74 | 2.12 | 0.1143 | 0.3397 | 0.6787 | 0.0000 | 0.469 |
| 75 | 2.14 | 0.0641 | 0.1916 | 0.3831 | 0.0000 | 0.831 |
| 76 | 2.21 | 0.1231 | 0.3650 | 0.7292 | 0.0000 | 0.436 |
| 77 | 2.29 | 0.1465 | 0.4331 | 0.8650 | 0.0000 | 0.367 |
| 78 | 2.42 | 0.1168 | 0.3447 | 0.6883 | 0.0000 | 0.462 |
| 79 | 2.45 | 0.1151 | 0.3390 | 0.6768 | 0.0000 | 0.470 |
| 80 | 2.49 | 0.1405 | 0.4135 | 0.8254 | 0.0000 | 0.385 |
| 81 | 2.51 | 0.0726 | 0.2150 | 0.4296 | 0.0000 | 0.740 |
| 82 | 2.56 | 0.0901 | 0.2657 | 0.5307 | 0.0000 | 0.599 |
| 83 | 2.68 | 0.0804 | 0.2361 | 0.4713 | 0.0000 | 0.674 |
| 84 | 2.72 | 0.0552 | 0.1637 | 0.3271 | 0.0000 | 0.972 |
| 85 | 2.90 | 0.0479 | 0.1413 | 0.2821 | 0.0000 | 1.13 |
| 86 | 2.96 | 0.0463 | 0.1368 | 0.2732 | 0.0000 | 1.16 |
| 87 | 3.48 | 0.0358 | 0.1045 | 0.2084 | 0.0000 | 1.52 |
| 88 | 3.53 | 0.0519 | 0.1502 | 0.2993 | 0.0000 | 1.06 |
| 89 | 3.53 | 0.0436 | 0.1268 | 0.2530 | 0.0000 | 1.25 |
| 90 | 3.70 | 0.0551 | 0.1585 | 0.3157 | 0.0000 | 1.00 |
| 91 | 3.82 | 0.0424 | 0.1302 | 0.2611 | 0.0000 | 1.22 |
| 92 | 3.86 | 0.0269 | 0.0865 | 0.1744 | 0.0000 | 1.84 |
| 93 | 3.95 | 0.0437 | 0.1250 | 0.2489 | 0.0000 | 1.27 |
| 94 | 3.95 | 0.0206 | 0.0612 | 0.1224 | 0.0000 | 2.60 |
| 95 | 3.97 | 0.0267 | 0.0790 | 0.1578 | 0.0000 | 2.02 |
| 96 | 4.02 | 0.0430 | 0.1231 | 0.2451 | 0.0000 | 1.29 |
| 97 | 4.67 | 0.0350 | 0.1088 | 0.2186 | 0.0014 | 1.44 |
| 98 | 4.77 | 0.0501 | 0.1543 | 0.3095 | 0.0145 | 0.943 |
| 99 | 4.81 | 0.0243 | 0.0747 | 0.1497 | 0.0015 | 2.09 |
| 100 | 4.91 | 0.0226 | 0.0687 | 0.1375 | 0.0004 | 2.31 |
| 101 | 5.25 | 0.0234 | 0.0710 | 0.1423 | 0.0039 | 2.12 |
| 102 | 5.33 | 0.0338 | 0.1054 | 0.2117 | 0.0102 | 1.38 |
| 103 | 5.37 | 0.0326 | 0.0938 | 0.1869 | 0.0018 | 1.66 |
| 104 | 5.49 | 0.0659 | 0.1833 | 0.3639 | 0.0029 | 0.854 |
| 105 | 5.55 | 0.0305 | 0.0849 | 0.1684 | 0.0024 | 1.82 |
| 106 | 5.60 | 0.0448 | 0.1252 | 0.2485 | 0.0000 | 1.27 |
| 107 | 6.08 | 0.0352 | 0.0980 | 0.1944 | 0.0098 | 1.48 |
| 108 | 6.32 | 0.1172 | 0.3222 | 0.6384 | 0.0119 | 0.476 |

Over the whole mesh at 300 K, with the branches numbered by frequency and the means weighted by heat capacity:

| Branch | Mean THz | Heat capacity (kJ/(m³ K)) | Mean speed (km/s) | Mean width (THz) | Particle conductivity (mW/(m K)) |
| --- | --- | --- | --- | --- | --- |
| 1 | 0.25 | 7.3 | 0.652 | 0.1156 | 2.3 |
| 2 | 0.31 | 7.5 | 0.565 | 0.1330 | 2.4 |
| 3 | 0.37 | 7.5 | 0.503 | 0.1469 | 1.6 |
| 4 | 0.43 | 7.6 | 0.318 | 0.1775 | 0.4 |
| 5 | 0.47 | 7.6 | 0.199 | 0.2368 | 0.1 |
| 6 | 0.50 | 7.6 | 0.179 | 0.2039 | 0.1 |
| 7 | 0.53 | 7.6 | 0.143 | 0.2442 | 0.0 |
| 8 | 0.56 | 7.6 | 0.139 | 0.2232 | 0.0 |
| 9 | 0.58 | 7.6 | 0.142 | 0.2588 | 0.0 |
| 10 | 0.61 | 7.6 | 0.154 | 0.2668 | 0.0 |
| 11 | 0.64 | 7.6 | 0.163 | 0.3010 | 0.0 |
| 12 | 0.67 | 7.6 | 0.143 | 0.2744 | 0.0 |
| 13 | 0.69 | 7.6 | 0.106 | 0.3280 | 0.0 |
| 14 | 0.71 | 7.6 | 0.131 | 0.2994 | 0.0 |
| 15 | 0.74 | 7.6 | 0.151 | 0.3228 | 0.0 |
| 16 | 0.77 | 7.6 | 0.154 | 0.3583 | 0.0 |
| 17 | 0.79 | 7.6 | 0.142 | 0.4024 | 0.0 |
| 18 | 0.82 | 7.6 | 0.140 | 0.3917 | 0.0 |
| 19 | 0.84 | 7.6 | 0.122 | 0.3691 | 0.0 |
| 20 | 0.87 | 7.6 | 0.131 | 0.3777 | 0.0 |
| 21 | 0.89 | 7.6 | 0.137 | 0.3604 | 0.0 |
| 22 | 0.91 | 7.6 | 0.126 | 0.3556 | 0.0 |
| 23 | 0.94 | 7.6 | 0.131 | 0.3542 | 0.0 |
| 24 | 0.97 | 7.6 | 0.109 | 0.3595 | 0.0 |
| 25 | 0.99 | 7.6 | 0.114 | 0.3898 | 0.0 |
| 26 | 1.01 | 7.6 | 0.111 | 0.5102 | 0.0 |
| 27 | 1.04 | 7.6 | 0.114 | 0.4412 | 0.0 |
| 28 | 1.07 | 7.6 | 0.112 | 0.4465 | 0.0 |
| 29 | 1.09 | 7.6 | 0.104 | 0.3517 | 0.0 |
| 30 | 1.11 | 7.6 | 0.107 | 0.3883 | 0.0 |
| 31 | 1.14 | 7.6 | 0.116 | 0.4504 | 0.0 |
| 32 | 1.16 | 7.6 | 0.097 | 0.3638 | 0.0 |
| 33 | 1.18 | 7.6 | 0.120 | 0.3954 | 0.0 |
| 34 | 1.20 | 7.6 | 0.136 | 0.4406 | 0.0 |
| 35 | 1.23 | 7.6 | 0.120 | 0.4855 | 0.0 |
| 36 | 1.25 | 7.6 | 0.104 | 0.4892 | 0.0 |
| 37 | 1.27 | 7.6 | 0.103 | 0.5027 | 0.0 |
| 38 | 1.29 | 7.6 | 0.097 | 0.5083 | 0.0 |
| 39 | 1.31 | 7.6 | 0.091 | 0.5090 | 0.0 |
| 40 | 1.33 | 7.6 | 0.103 | 0.6605 | 0.0 |
| 41 | 1.36 | 7.6 | 0.109 | 0.4835 | 0.0 |
| 42 | 1.38 | 7.6 | 0.104 | 0.3716 | 0.0 |
| 43 | 1.40 | 7.6 | 0.104 | 0.3576 | 0.0 |
| 44 | 1.42 | 7.6 | 0.102 | 0.3538 | 0.0 |
| 45 | 1.43 | 7.6 | 0.099 | 0.3861 | 0.0 |
| 46 | 1.45 | 7.6 | 0.101 | 0.3732 | 0.0 |
| 47 | 1.48 | 7.6 | 0.118 | 0.3898 | 0.0 |
| 48 | 1.50 | 7.6 | 0.117 | 0.3475 | 0.0 |
| 49 | 1.52 | 7.6 | 0.112 | 0.3661 | 0.0 |
| 50 | 1.54 | 7.6 | 0.110 | 0.3642 | 0.0 |
| 51 | 1.56 | 7.6 | 0.088 | 0.4060 | 0.0 |
| 52 | 1.58 | 7.5 | 0.095 | 0.4059 | 0.0 |
| 53 | 1.60 | 7.5 | 0.092 | 0.4148 | 0.0 |
| 54 | 1.62 | 7.5 | 0.094 | 0.4122 | 0.0 |
| 55 | 1.64 | 7.5 | 0.081 | 0.4247 | 0.0 |
| 56 | 1.65 | 7.5 | 0.087 | 0.4582 | 0.0 |
| 57 | 1.67 | 7.5 | 0.093 | 0.4414 | 0.0 |
| 58 | 1.70 | 7.5 | 0.105 | 0.4746 | 0.0 |
| 59 | 1.72 | 7.5 | 0.097 | 0.4926 | 0.0 |
| 60 | 1.74 | 7.5 | 0.096 | 0.3942 | 0.0 |
| 61 | 1.77 | 7.5 | 0.077 | 0.5450 | 0.0 |
| 62 | 1.80 | 7.5 | 0.080 | 0.7320 | 0.0 |
| 63 | 1.82 | 7.5 | 0.068 | 0.5220 | 0.0 |
| 64 | 1.84 | 7.5 | 0.084 | 0.5539 | 0.0 |
| 65 | 1.86 | 7.5 | 0.081 | 0.4616 | 0.0 |
| 66 | 1.89 | 7.5 | 0.086 | 0.3611 | 0.0 |
| 67 | 1.91 | 7.5 | 0.103 | 0.3872 | 0.0 |
| 68 | 1.94 | 7.5 | 0.110 | 0.3319 | 0.0 |
| 69 | 1.96 | 7.5 | 0.103 | 0.3325 | 0.0 |
| 70 | 1.99 | 7.5 | 0.110 | 0.3678 | 0.0 |
| 71 | 2.04 | 7.5 | 0.119 | 0.3925 | 0.0 |
| 72 | 2.07 | 7.5 | 0.107 | 0.6323 | 0.0 |
| 73 | 2.10 | 7.5 | 0.095 | 0.5353 | 0.0 |
| 74 | 2.14 | 7.5 | 0.127 | 0.3279 | 0.0 |
| 75 | 2.17 | 7.5 | 0.103 | 0.2499 | 0.0 |
| 76 | 2.21 | 7.5 | 0.073 | 0.2956 | 0.0 |
| 77 | 2.31 | 7.5 | 0.096 | 0.4680 | 0.0 |
| 78 | 2.43 | 7.5 | 0.055 | 0.4074 | 0.0 |
| 79 | 2.46 | 7.5 | 0.042 | 0.3290 | 0.0 |
| 80 | 2.50 | 7.5 | 0.062 | 0.3389 | 0.0 |
| 81 | 2.52 | 7.5 | 0.053 | 0.2525 | 0.0 |
| 82 | 2.56 | 7.5 | 0.084 | 0.2338 | 0.0 |
| 83 | 2.68 | 7.5 | 0.057 | 0.2353 | 0.0 |
| 84 | 2.74 | 7.5 | 0.107 | 0.1788 | 0.0 |
| 85 | 2.90 | 7.5 | 0.017 | 0.1425 | 0.0 |
| 86 | 2.96 | 7.4 | 0.023 | 0.1367 | 0.0 |
| 87 | 3.49 | 7.4 | 0.137 | 0.1080 | 0.1 |
| 88 | 3.53 | 7.4 | 0.104 | 0.1339 | 0.0 |
| 89 | 3.58 | 7.4 | 0.148 | 0.1240 | 0.1 |
| 90 | 3.69 | 7.4 | 0.201 | 0.1399 | 0.1 |
| 91 | 3.83 | 7.4 | 0.025 | 0.1266 | 0.0 |
| 92 | 3.87 | 7.4 | 0.053 | 0.0828 | 0.0 |
| 93 | 3.95 | 7.3 | 0.036 | 0.0937 | 0.0 |
| 94 | 3.97 | 7.3 | 0.069 | 0.1039 | 0.0 |
| 95 | 3.99 | 7.3 | 0.053 | 0.0870 | 0.0 |
| 96 | 4.03 | 7.3 | 0.055 | 0.1144 | 0.0 |
| 97 | 4.68 | 7.2 | 0.059 | 0.1013 | 0.0 |
| 98 | 4.77 | 7.2 | 0.017 | 0.1600 | 0.0 |
| 99 | 4.83 | 7.2 | 0.092 | 0.0710 | 0.1 |
| 100 | 4.93 | 7.2 | 0.051 | 0.0731 | 0.0 |
| 101 | 5.26 | 7.2 | 0.054 | 0.0938 | 0.0 |
| 102 | 5.33 | 7.1 | 0.031 | 0.1372 | 0.0 |
| 103 | 5.39 | 7.1 | 0.133 | 0.0949 | 0.1 |
| 104 | 5.48 | 7.1 | 0.100 | 0.1357 | 0.0 |
| 105 | 5.57 | 7.1 | 0.042 | 0.1100 | 0.0 |
| 106 | 5.61 | 7.1 | 0.031 | 0.1149 | 0.0 |
| 107 | 6.09 | 7.0 | 0.025 | 0.1316 | 0.0 |
| 108 | 6.33 | 7.0 | 0.027 | 0.2316 | 0.0 |

The heat capacity comes to 0.808 MJ/(m³ K), and the last column to 0.00891 W/(m K). The mean mode moves at 0.11 km/s and has a width of 0.32 THz, against a mean spacing between branches of 6.33/108 = 0.059 THz. Weighted by the particle conductivity, the median speed is 0.78 km/s, the median lifetime 1.8 ps and the median mean free path 1.4 nm.

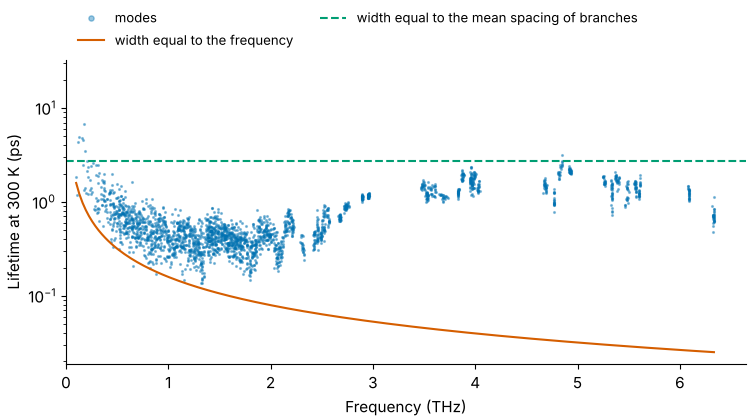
The lifetimes at 300 K of 2,500 modes of S18, picked at random from the mesh's distinct wave vectors. Modes below the dashed line overlap their neighbours, as do some above it where branches crowd. Below the solid line a mode would hardly oscillate, and 4 of those drawn lie there.

#### The conductivity

Conductivities are in W/(m K). x, y and z are the Cartesian axes in which the conventional cell's unit vectors are a = (1.000, −0.005, −0.004), b = (−0.261, 0.965, −0.003), c = (−0.247, −0.236, 0.940).

| T (K) | xx | yy | zz | yz | xz | xy | Mean as particles | Mean between branches | Mean in total | Width ÷ frequency, capped at 100%, mean by heat capacity |
| --- | --- | --- | --- | --- | --- | --- | --- | --- | --- | --- |
| 50 | 0.128 | 0.094 | 0.107 | −0.005 | −0.003 | 0.030 | 0.052 | 0.057 | 0.110 | 4.9% |
| 100 | 0.103 | 0.089 | 0.101 | −0.005 | −0.003 | 0.022 | 0.026 | 0.071 | 0.098 | 9.0% |
| 150 | 0.096 | 0.088 | 0.099 | −0.004 | −0.003 | 0.018 | 0.018 | 0.076 | 0.094 | 13.0% |
| 200 | 0.093 | 0.088 | 0.098 | −0.004 | −0.002 | 0.015 | 0.013 | 0.080 | 0.093 | 17.1% |
| 300 | 0.091 | 0.088 | 0.097 | −0.003 | −0.002 | 0.012 | 0.009 | 0.083 | 0.092 | 25.4% |
| 400 | 0.091 | 0.089 | 0.097 | −0.003 | −0.001 | 0.009 | 0.007 | 0.085 | 0.092 | 33.6% |
| 500 | 0.091 | 0.090 | 0.097 | −0.003 | −0.001 | 0.008 | 0.005 | 0.087 | 0.092 | 41.2% |
| 600 | 0.091 | 0.090 | 0.097 | −0.003 | 0.000 | 0.007 | 0.004 | 0.088 | 0.093 | 48.1% |
| 750 | 0.092 | 0.091 | 0.098 | −0.002 | 0.000 | 0.006 | 0.004 | 0.090 | 0.094 | 56.6% |
| 900 | 0.092 | 0.092 | 0.099 | −0.002 | 0.000 | 0.005 | 0.003 | 0.092 | 0.095 | 63.1% |

At 300 K the principal values are 0.0777, 0.0951 and 0.103, and the terms between branches give 90% of the mean. From 300 to 600 K the mean goes as T to the power 0.01, where particles with a classical heat capacity would give −1. The value at 50 K hangs on few modes, and is the least sure.

With the heat capacity C, the mean conductivity gives the diffusivity κ/C, which sets how fast a change of temperature spreads, and the effusivity √(κC), which sets how much heat a surface takes up.

| T (K) | κ (W/(m K)) | C (MJ/(m³ K)) | Diffusivity (mm²/s) | Effusivity (W √s/(m² K)) |
| --- | --- | --- | --- | --- |
| 100 | 0.0975 | 0.735 | 0.133 | 270 |
| 300 | 0.0920 | 0.808 | 0.114 | 270 |
| 600 | 0.0929 | 0.816 | 0.114 | 280 |

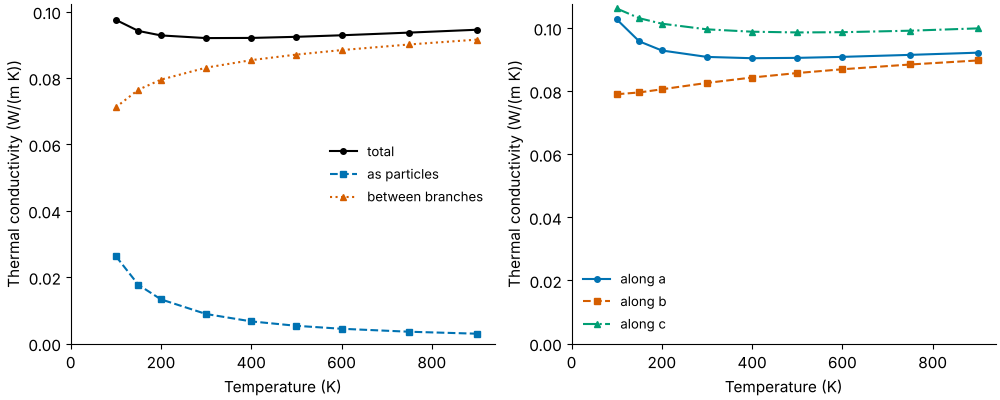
The lattice's thermal conductivity of S18, from the first run (on a mesh, with Lorentzian lines), as the mean over directions with its two parts (left), and in total along the conventional cell's axes (right).

#### Which phonons carry it

| Frequency (THz) | Particle conductivity at 300 K (mW/(m K)) |
| --- | --- |
| 0.00 to 0.32 | 5.0 |
| 0.32 to 0.63 | 2.1 |
| 0.63 to 0.95 | 0.4 |
| 0.95 to 1.27 | 0.2 |
| 1.27 to 1.58 | 0.2 |
| 1.58 to 1.90 | 0.1 |
| 1.90 to 2.22 | 0.2 |
| 2.22 to 2.53 | 0.0 |
| 2.53 to 2.85 | 0.1 |
| 2.85 to 3.17 | 0.0 |
| 3.17 to 3.48 | 0.0 |
| 3.48 to 3.80 | 0.3 |
| 3.80 to 4.12 | 0.1 |
| 4.12 to 4.43 | 0.0 |
| 4.43 to 4.75 | 0.0 |
| 4.75 to 5.07 | 0.1 |
| 5.07 to 5.38 | 0.0 |
| 5.38 to 5.70 | 0.1 |
| 5.70 to 6.02 | 0.0 |
| 6.02 to 6.33 | 0.0 |

| Mean free path up to (nm) | Share of the particle conductivity |
| --- | --- |
| 0.030 | 0.9% |
| 0.060 | 5.0% |
| 0.12 | 13.1% |
| 0.24 | 20.5% |
| 0.48 | 29.6% |
| 0.96 | 41.2% |
| 1.9 | 61.7% |
| 3.9 | 81.5% |
| 7.7 | 96.1% |

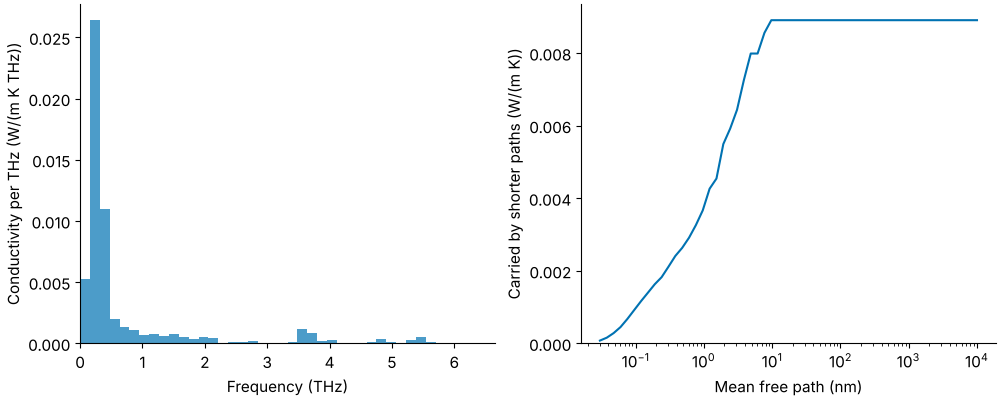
Which phonons of S18 carry the particle part of the conductivity at 300 K, by frequency (left) and accumulated over mean free path (right). Half of it comes from under 0.3 THz, and half from paths shorter than 1.4 nm.

Walls a distance L apart add a rate of about v/L to each mode. This is the mean conductivity with them, taking the terms between branches as unchanged, beside that of an isotopically pure crystal.

| T (K) | Large crystal | L = 10 nm | L = 30 nm | L = 100 nm | L = 1,000 nm | No isotopes |
| --- | --- | --- | --- | --- | --- | --- |
| 100 | 0.0975 | 0.0892 | 0.0934 | 0.0960 | 0.0973 | 0.0976 |
| 300 | 0.0920 | 0.0907 | 0.0915 | 0.0918 | 0.0920 | 0.0920 |
| 600 | 0.0929 | 0.0925 | 0.0927 | 0.0928 | 0.0929 | 0.0929 |

#### Convergence

At 300 K, as means over directions in W/(m K):

| Run | Wave vectors | Range of the constants (Å) | As particles | Between branches | Total |
| --- | --- | --- | --- | --- | --- |
| Main | 120 | 6.63 | 0.009 | 0.083 | 0.092 |
| Coarser mesh | 48 | 6.63 | 0.008 | 0.083 | 0.090 |
| Coarser mesh and shorter range | 48 | 5.44 | 0.040 | 0.072 | 0.112 |

The runs' differences give an error bar on the mean at 300 K. Where the finer mesh gives more, what a mesh misses is taken to go as its spacing.

| Source | Arithmetic | Change (W/(m K)) |
| --- | --- | --- |
| Mesh, carried on to an endless one | (0.092 − 0.090)/(∛(120/48) − 1) | 0.006 |
| Range of the constants | 0.112 − 0.090 | 0.022 |

The root of the sum of their squares is 0.023 W/(m K).

A finite mesh misses the longest sound waves, and relaxation times treat collisions that keep the crystal momentum as if they resisted the flow. Both tend to make the value too low, and leaving out four-phonon scattering and defects makes it too high.

### The polymorph's values

At 300 K the mean is 0.092 ± 0.023 W/(m K). That bar is the mean's alone, and covers the mesh and the range of the third-order constants, but those constants weren't tested against DFT for S18. It doesn't cover the harmonic supercell's size, four-phonon scattering, the shift of frequencies with temperature or defects, which may matter more.

At 300 K S18 conducts 0.0908, 0.0826 and 0.0996 W/(m K) along its conventional axes a, b and c. Half of its particle part comes from mean free paths under 1.4 nm, and grains of 30 nm would bring the mean down to 0.0915 W/(m K).

In S18 a shorter range for the third-order constants changes the value by 24%, so it isn't converged in that range. In S18 the modes' widths at 300 K average 25% of their frequencies, counting none as over 100%, and modes wider than their frequency hold 0.2% of the heat capacity. The theory takes the widths to be small, so the value is far rougher than its bar. For these phonons DFT's structure of S18 was relaxed afresh in PET-MAD, which changed it by 7.3% in volume and up to 0.69 Å in an atom's place. The phonons are those of the result, which can differ from the search's structure too. In S18 55% of the rms force at 600 K isn't harmonic, so its values at that temperature and above are rough. For Ra in S18 48% of the rms force isn't harmonic at 300 K, so that element's motion is rough from there. No separate long-range electric term is added to the phonons, so the splitting of longitudinal from transverse optical modes is missing at Γ and rough near it. The values are for a perfect crystal, and assume that the phase survives at each temperature.

Relaxed in PET-MAD, S18 has the same structure as F1, with no atom over 0.01 Å from its counterpart. So these values are that one structure's, and can't tell those polymorphs apart.

Further known sources of error: the Lorentzian lines, which overstate the terms between branches.

## Inelastic neutron scattering of polymorph S18

The potential here is PET-MAD (pet-mad-s v1.6.0), an open one that learned r²SCAN and covers these elements. It has no spin–orbit coupling, and no bar covers that. Ra is given a mass of 226.03, and the heat and damage of radioactive decay are left out.

A neutron that creates a phonon loses that phonon's energy, so the scattering at each momentum transfer Q maps the spectrum. For one mode of angular frequency ω and eigenvector e, the strength is |Σ b·exp(−Q·U·Q/2)·(Q·e)/√m|²·(n + 1)·ħ/(2ω). Σ runs over the primitive cell's N atoms, b is the natural element's coherent scattering length in pymatgen's table, U the atom's mean square displacement, m its mass and n the mode's occupation. The dynamical matrix is taken at Q with the atoms' positions in its phases, so e already holds the phase factor through which the atoms interfere. S(Q, E) is the sum of the strengths in an energy bin, averaged over the directions of Q, and divided by N and by the bin's width. Modes under 0.1 THz are left out.

### Polymorph S18

The phonons are PET-MAD's, from a supercell of 144 atoms. In each of 40 shells of Q, 0.25 1/Å thick, 100 vectors were drawn at random. The table gives S(Q, E) in thousandths of fm² per meV and atom, averaged over ranges of Q in 1/Å. Empty rows are skipped. Below the optical modes the scattering comes from few of the vectors, and is the least sure. Warming fills the low modes, but its thermal factor also weakens every one-phonon line, so the warm spectrum can lie under the cold one at high energies.

| Energy (meV) | 20 K, Q 0 to 2 | 20 K, Q 2 to 4 | 20 K, Q 4 to 6 | 20 K, Q 6 to 8 | 20 K, Q 8 to 10 | 300 K, Q 2 to 10 |
| --- | --- | --- | --- | --- | --- | --- |
| 0.0 to 0.7 | 14.4 | 82.2 | 168.8 | 401.5 | 439.6 | 602.4 |
| 0.7 to 1.4 | 28.9 | 181.7 | 460.0 | 916.0 | 1298.7 | 1351.1 |
| 1.4 to 2.0 | 28.9 | 222.7 | 567.8 | 951.9 | 1391.8 | 1205.6 |
| 2.0 to 2.7 | 30.2 | 210.8 | 535.2 | 890.1 | 1224.5 | 865.2 |
| 2.7 to 3.4 | 21.9 | 159.4 | 398.8 | 690.3 | 958.2 | 604.7 |
| 3.4 to 4.1 | 17.3 | 132.1 | 333.3 | 571.7 | 808.3 | 479.4 |
| 4.1 to 4.8 | 14.0 | 110.3 | 277.9 | 471.9 | 686.1 | 367.1 |
| 4.8 to 5.4 | 12.8 | 99.5 | 253.2 | 433.6 | 612.9 | 300.0 |
| 5.4 to 6.1 | 12.1 | 89.1 | 225.7 | 385.6 | 563.1 | 248.4 |
| 6.1 to 6.8 | 10.2 | 82.8 | 212.7 | 367.5 | 530.5 | 222.8 |
| 6.8 to 7.5 | 8.0 | 62.3 | 160.4 | 283.2 | 416.6 | 156.7 |
| 7.5 to 8.2 | 7.5 | 57.3 | 143.8 | 255.7 | 375.5 | 138.1 |
| 8.2 to 8.9 | 5.1 | 36.7 | 92.6 | 170.9 | 236.9 | 85.2 |
| 8.9 to 9.5 | 3.0 | 19.6 | 51.8 | 92.7 | 131.7 | 47.9 |
| 9.5 to 10.2 | 2.7 | 17.0 | 43.6 | 80.5 | 115.7 | 37.4 |
| 10.2 to 10.9 | 2.8 | 17.4 | 44.6 | 78.8 | 116.1 | 35.7 |
| 10.9 to 11.6 | 1.7 | 10.1 | 27.4 | 50.8 | 73.2 | 23.3 |
| 11.6 to 12.3 | 1.4 | 9.9 | 23.8 | 44.0 | 64.7 | 18.7 |
| 14.3 to 15.0 | 3.4 | 17.8 | 44.8 | 77.7 | 115.9 | 34.4 |
| 15.0 to 15.7 | 1.0 | 5.4 | 14.1 | 26.0 | 37.8 | 11.4 |
| 15.7 to 16.3 | 1.4 | 9.0 | 23.0 | 40.7 | 59.0 | 11.9 |
| 16.3 to 17.0 | 2.6 | 14.6 | 36.9 | 67.6 | 95.2 | 23.8 |
| 19.1 to 19.7 | 1.0 | 4.9 | 11.8 | 20.2 | 30.4 | 4.9 |
| 19.7 to 20.4 | 1.0 | 4.6 | 11.3 | 20.7 | 29.7 | 5.5 |
| 20.4 to 21.1 | 0.0 | 0.0 | 0.0 | 0.1 | 0.0 | 0.0 |
| 21.1 to 21.8 | 0.5 | 2.0 | 5.1 | 9.5 | 12.6 | 2.3 |
| 21.8 to 22.5 | 0.9 | 3.8 | 9.7 | 18.6 | 27.4 | 4.3 |
| 22.5 to 23.2 | 0.9 | 3.7 | 9.5 | 17.3 | 25.7 | 4.0 |
| 23.2 to 23.8 | 0.4 | 1.9 | 4.4 | 8.7 | 13.5 | 1.8 |
| 24.5 to 25.2 | 0.4 | 1.5 | 3.9 | 7.5 | 10.8 | 1.7 |
| 25.2 to 25.9 | 0.0 | 0.1 | 0.3 | 0.7 | 0.9 | 0.1 |
| 25.9 to 26.6 | 0.4 | 1.6 | 4.0 | 7.9 | 11.9 | 1.7 |

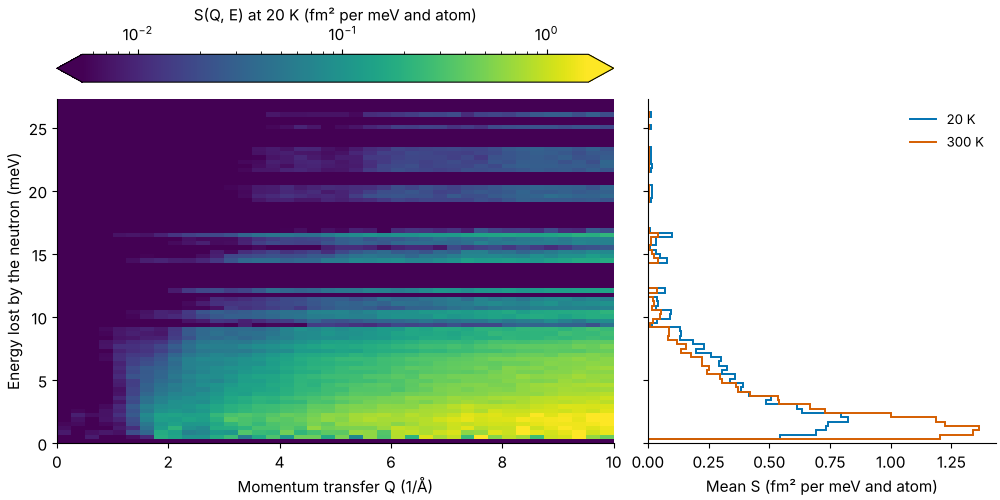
The coherent one-phonon scattering by a powder of S18 at 20 K (left, on a logarithmic scale), and its mean over Q from 2 to 10 1/Å at two temperatures (right). The speckle comes from sampling 100 vectors in each shell of Q.

These are the peaks of the mean spectrum at 20 K. A peak is a bin, 0.34 meV wide, that stands over three combined standard errors above the dip between it and any higher one. The search starts after the first bin that lies wholly above 0.1 THz, and at most the ten highest are listed. The spectrum is highest at 1.9 meV, with S = 0.8258 ±0.0192, but that bin doesn't pass this test, so the table omits it.

| Energy (meV) | THz | S (fm² per meV and atom) | Standard error of S over ten batches of directions |
| --- | --- | --- | --- |
| 5.3 | 1.28 | 0.3596 | ±0.0032 |
| 6.0 | 1.44 | 0.3247 | ±0.0031 |
| 7.7 | 1.85 | 0.2294 | ±0.0012 |
| 10.4 | 2.51 | 0.0949 | ±0.0015 |
| 11.1 | 2.68 | 0.0436 | ±0.0011 |
| 12.1 | 2.92 | 0.0712 | ±0.0011 |
| 14.5 | 3.50 | 0.0794 | ±0.0014 |
| 16.5 | 3.99 | 0.0975 | ±0.0009 |
| 19.6 | 4.73 | 0.0190 | ±0.0004 |
| 22.0 | 5.31 | 0.0152 | ±0.0004 |

### Limits

As a test, six supercells were drawn from the harmonic phonons' own distribution of displacements, with zero-point motion. This is the rms force that the harmonic constants miss in them, as a share of the whole, at the first of 100, 300 and 600 K where it passes 40%. A large share need not shift an element's mean frequency much.

| T (K) | All atoms of S18 | In | I | Ho | Ra |
| --- | --- | --- | --- | --- | --- |
| 300 | 40% | 37% | 40% | 35% | 48% |
| 600 | 55% | 48% | 56% | 45% | 62% |

The bars cover the sampling alone. Incoherent scattering, absorption, scattering by several phonons and the modes' widths are left out, as is which Q and E an instrument can reach. For these phonons DFT's structure of S18 was relaxed afresh in PET-MAD, which changed it by 7.3% in volume and up to 0.69 Å in an atom's place. The phonons are those of the result, which can differ from the search's structure too. In S18 55% of the rms force at 600 K isn't harmonic, so its values at that temperature and above are rough. For Ra in S18 48% of the rms force isn't harmonic at 300 K, so that element's motion is rough from there. No separate long-range electric term is added to the phonons, so the splitting of longitudinal from transverse optical modes is missing at Γ and rough near it. Neutrons are strongly absorbed by natural In, and that absorption is left out.

Relaxed in PET-MAD, S18 has the same structure as F1, with no atom over 0.01 Å from its counterpart. So these values are that one structure's, and can't tell those polymorphs apart.

## Powder patterns and thermal motion of polymorph S18

DFT here is VASP in r²SCAN+rVV10.

The potential here is PET-MAD (pet-mad-s v1.6.0), an open one that learned r²SCAN and covers these elements. It has no spin–orbit coupling, and no bar covers that. Ra is given a mass of 226.03, and the heat and damage of radioactive decay are left out.

A powder pattern is how a laboratory would recognise the phase. The lines' places follow from the cell by Bragg's law, λ = 2d sin θ, and their strengths from the structure factor F = Σ f·exp(−2π² g·U·g)·exp(2πi g·r), summed over the atoms. Here g is the reciprocal vector of length 1/d, r an atom's place, U its tensor of mean square displacements, and f its scattering strength. For X-rays f starts at the atomic number and falls with sin θ/λ, and for neutrons it's a fixed length, which doesn't grow with the atomic number. Both come from standard tables for neutral, natural atoms. The wavelength is set to λ = 1.5406 Å (copper Kα₁) throughout.

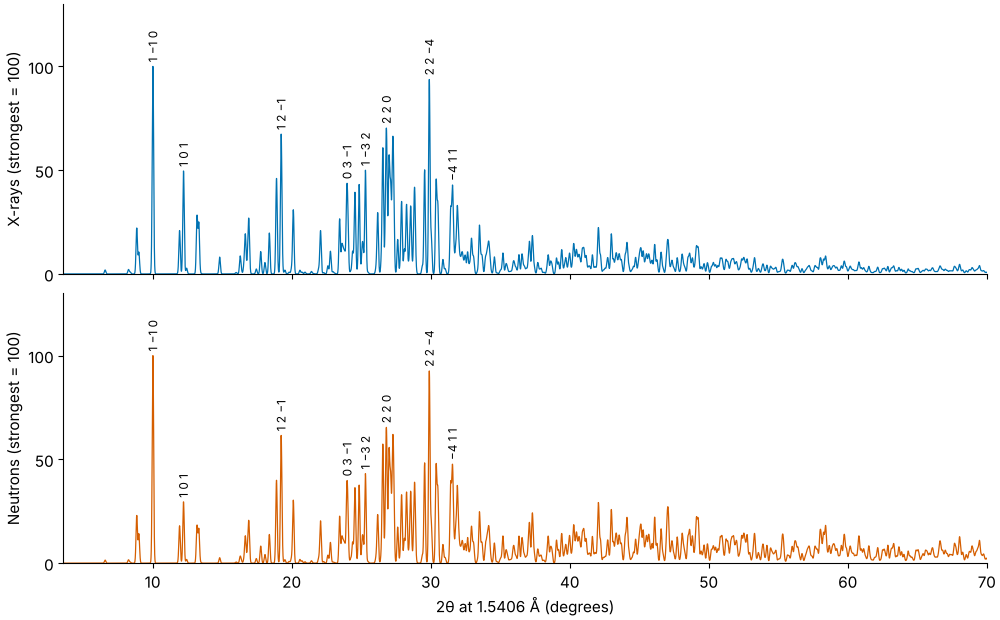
The calculated powder pattern of S18, for X-rays (top) and neutrons (bottom). Lines are given a full width of 0.12°, and some strong peaks are labelled, in the conventional cell of S18, by the reflection that adds the most at their top.

### Polymorph S18

DFT's static cell, in P1, has a = 11.356, b = 11.378 and c = 14.481 Å, with α = 102.2°, β = 105.2° and γ = 101.9°. No thermal expansion could be calculated for it, so that cell is used, and a warm sample's lines would shift.

#### Thermal motion

An atom of mass m has U = Σ E·e·e*/(m·ω²), averaged over the mesh's wave vectors and summed over the branches, where E is a mode's energy with its zero-point part and e the atom's part of its eigenvector. These come from PET-MAD's harmonic phonons, on a mesh of 8×8×6. A finite mesh misses a little of the longest waves' motion. At 300 K the distinct sites have the following, in Å², with B = 8π²U for the mean.

| Element and Wyckoff letter | x | y | z | Least U | Middle | Greatest | Mean U | B |
| --- | --- | --- | --- | --- | --- | --- | --- | --- |
| In a | 0.6933 | 0.2419 | 0.4304 | 0.0381 | 0.0465 | 0.0516 | 0.0454 | 3.58 |
| In a | 0.9314 | 0.2188 | 0.0686 | 0.0324 | 0.0358 | 0.0657 | 0.0447 | 3.53 |
| In a | 0.1568 | 0.7264 | 0.9391 | 0.0300 | 0.0343 | 0.0521 | 0.0388 | 3.07 |
| In a | 0.4551 | 0.7275 | 0.5744 | 0.0309 | 0.0360 | 0.0494 | 0.0387 | 3.06 |
| I a | 0.2334 | 0.5789 | 0.5777 | 0.0305 | 0.0639 | 0.1007 | 0.0650 | 5.13 |
| I a | 0.8332 | 0.8548 | 0.5583 | 0.0281 | 0.0327 | 0.0844 | 0.0484 | 3.82 |
| I a | 0.1759 | 0.1321 | 0.3769 | 0.0284 | 0.0432 | 0.1226 | 0.0648 | 5.11 |
| I a | 0.0333 | 0.2290 | 0.6223 | 0.0248 | 0.0351 | 0.0430 | 0.0343 | 2.71 |
| I a | 0.9354 | 0.7567 | 0.3050 | 0.0236 | 0.0456 | 0.0691 | 0.0461 | 3.64 |
| I a | 0.6304 | 0.1834 | 0.5882 | 0.0422 | 0.0580 | 0.1202 | 0.0735 | 5.80 |
| I a | 0.9030 | 0.2684 | 0.8870 | 0.0336 | 0.0477 | 0.1170 | 0.0661 | 5.22 |
| I a | 0.8699 | 0.4647 | 0.4718 | 0.0414 | 0.0461 | 0.0838 | 0.0571 | 4.51 |
| I a | 0.0281 | 0.3984 | 0.2417 | 0.0350 | 0.0501 | 0.0678 | 0.0510 | 4.03 |
| I a | 0.2288 | 0.9566 | 0.6064 | 0.0410 | 0.0437 | 0.0614 | 0.0487 | 3.84 |
| I a | 0.7720 | 0.0459 | 0.3369 | 0.0350 | 0.0423 | 0.0983 | 0.0585 | 4.62 |
| I a | 0.9189 | 0.7189 | 0.8166 | 0.0402 | 0.0480 | 0.0520 | 0.0467 | 3.69 |
| I a | 0.5849 | 0.5415 | 0.5555 | 0.0308 | 0.0396 | 0.0732 | 0.0479 | 3.78 |
| I a | 0.7026 | 0.0559 | 0.0445 | 0.0379 | 0.0614 | 0.0810 | 0.0601 | 4.74 |
| I a | 0.3196 | 0.4181 | 0.1195 | 0.0292 | 0.0460 | 0.0758 | 0.0503 | 3.97 |
| I a | 0.5626 | 0.5904 | 0.8386 | 0.0283 | 0.0297 | 0.1220 | 0.0600 | 4.74 |
| I a | 0.5333 | 0.7545 | 0.1215 | 0.0290 | 0.0399 | 0.0588 | 0.0426 | 3.36 |
| I a | 0.3910 | 0.2351 | 0.8510 | 0.0255 | 0.0459 | 0.0723 | 0.0479 | 3.78 |
| I a | 0.1336 | 0.7139 | 0.1182 | 0.0362 | 0.0540 | 0.1304 | 0.0735 | 5.81 |
| I a | 0.4195 | 0.7772 | 0.3927 | 0.0393 | 0.0452 | 0.0888 | 0.0577 | 4.56 |
| I a | 0.3243 | 0.9177 | 0.9192 | 0.0340 | 0.0467 | 0.0902 | 0.0570 | 4.50 |
| I a | 0.5925 | 0.9159 | 0.7404 | 0.0353 | 0.0495 | 0.0835 | 0.0561 | 4.43 |
| I a | 0.7008 | 0.4632 | 0.0891 | 0.0386 | 0.0399 | 0.0471 | 0.0419 | 3.30 |
| I a | 0.1963 | 0.5068 | 0.8474 | 0.0301 | 0.0400 | 0.0543 | 0.0415 | 3.28 |
| I a | 0.4948 | 0.2447 | 0.2786 | 0.0456 | 0.0619 | 0.0714 | 0.0596 | 4.71 |
| I a | 0.0839 | 0.0526 | 0.0610 | 0.0370 | 0.0537 | 0.0705 | 0.0537 | 4.24 |
| Ho a | 0.0083 | 0.9949 | 0.4670 | 0.0216 | 0.0278 | 0.0421 | 0.0305 | 2.41 |
| Ho a | 0.4516 | 0.4935 | 0.9856 | 0.0243 | 0.0296 | 0.0431 | 0.0324 | 2.56 |
| Ra a | 0.3661 | 0.3150 | 0.6210 | 0.0261 | 0.0382 | 0.0658 | 0.0434 | 3.43 |
| Ra a | 0.0662 | 0.0380 | 0.7953 | 0.0292 | 0.0335 | 0.0468 | 0.0365 | 2.88 |
| Ra a | 0.8252 | 0.7830 | 0.0525 | 0.0282 | 0.0369 | 0.0579 | 0.0410 | 3.24 |
| Ra a | 0.6272 | 0.5881 | 0.3193 | 0.0273 | 0.0419 | 0.0553 | 0.0415 | 3.28 |

| T (K) | Mean U of In | Mean U of I | Mean U of Ho | Mean U of Ra |
| --- | --- | --- | --- | --- |
| 0 | 0.0025 | 0.0032 | 0.0018 | 0.0021 |
| 100 | 0.0143 | 0.0184 | 0.0107 | 0.0137 |
| 200 | 0.0280 | 0.0362 | 0.0210 | 0.0271 |
| 300 | 0.0419 | 0.0542 | 0.0314 | 0.0406 |
| 400 | 0.0558 | 0.0722 | 0.0419 | 0.0541 |
| 600 | 0.0836 | 0.1083 | 0.0628 | 0.0811 |
| 900 | 0.1254 | 0.1624 | 0.0941 | 0.1216 |

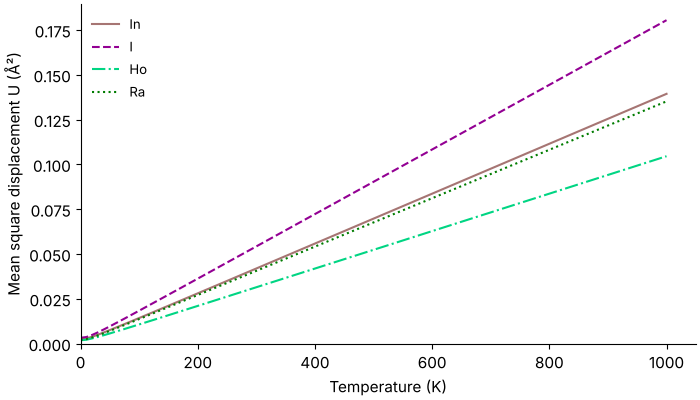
The harmonic mean square displacement along one direction in S18, averaged over directions and over each element's atoms. What remains at 0 K is zero-point motion.

#### The strongest X-ray line, worked through

For 1 −1 0, d = 8.8192 Å, so 2θ = 10.02° and sin θ/λ = 0.0567 per Å. Each element's sum is over its atoms in the calculated cell of 36, and holds their phases and thermal factors.

| Element | f (electrons) | Sum, real part | Imaginary part |
| --- | --- | --- | --- |
| In | 47.72 | −2.210 | −1.221 |
| I | 51.62 | −0.170 | −1.148 |
| Ho | 65.31 | 1.941 | −0.174 |
| Ra | 85.67 | 3.815 | 0.983 |

Adding f times each sum gives |F| = 342.3 electrons. The line's strength is |F|² times the number of equivalent reflections, 2, times the Lorentz and polarisation factor (1 + cos²2θ)/(sin²θ·cos θ) = 259.2. Neutrons have the same form without the factor 1 + cos²2θ.

#### Lines

From 2θ = 3.1° to 70°, 747 distinct reflections reach 1% of the strongest for X-rays or for neutrons. These are the 150 strongest. Reflections that overlap are listed apart.

| h k l | d (Å) | 2θ (°) | Equivalents | X-ray F (electrons) | X-ray strength (strongest = 100) | Neutron F (fm) | Neutron strength (strongest = 100) |
| --- | --- | --- | --- | --- | --- | --- | --- |
| 1 0 −1 | 9.9756 | 8.86 | 2 | 141.9 | 22.0 | 18.5 | 22.8 |
| 0 1 −1 | 9.8059 | 9.01 | 2 | 98.7 | 10.3 | 14.8 | 14.0 |
| 1 −1 0 | 8.8192 | 10.02 | 2 | 342.3 | 100.0 | 43.9 | 100.0 |
| 0 1 1 | 7.4076 | 11.94 | 2 | 186.8 | 20.9 | 22.2 | 18.0 |
| 1 0 1 | 7.2350 | 12.22 | 2 | 288.9 | 47.7 | 28.3 | 27.9 |
| 0 0 2 | 6.7060 | 13.19 | 2 | 232.5 | 26.5 | 23.8 | 17.0 |
| 1 1 0 | 6.6398 | 13.32 | 2 | 223.6 | 24.0 | 23.4 | 16.1 |
| 1 1 −2 | 5.9718 | 14.82 | 2 | 144.9 | 8.1 | 10.5 | 2.6 |
| −1 1 2 | 5.4342 | 16.30 | 2 | 161.8 | 8.3 | 12.5 | 3.1 |
| −2 1 1 | 5.3140 | 16.67 | 2 | 247.4 | 18.6 | 26.0 | 12.9 |
| 2 0 0 | 5.2654 | 16.82 | 2 | 139.6 | 5.8 | 16.5 | 5.1 |
| 1 −2 1 | 5.2367 | 16.92 | 2 | 274.5 | 22.2 | 30.0 | 16.5 |
| 2 0 −2 | 4.9878 | 17.77 | 2 | 173.8 | 8.0 | 18.9 | 6.0 |
| 0 2 −2 | 4.9029 | 18.08 | 2 | 146.3 | 5.5 | 16.0 | 4.1 |
| −1 2 1 | 4.8192 | 18.40 | 2 | 281.8 | 19.7 | 29.7 | 13.8 |
| 1 0 −3 | 4.6897 | 18.91 | 2 | 425.0 | 42.4 | 50.9 | 38.3 |
| 2 −1 1 | 4.6779 | 18.96 | 2 | 154.0 | 5.5 | 12.8 | 2.4 |
| 0 1 −3 | 4.6102 | 19.24 | 2 | 174.8 | 6.9 | 22.1 | 7.0 |
| 1 2 −1 | 4.6097 | 19.24 | 2 | 461.9 | 48.3 | 55.3 | 43.8 |
| 2 1 −1 | 4.6009 | 19.28 | 2 | 234.8 | 12.4 | 27.8 | 11.0 |
| 2 −2 0 | 4.4096 | 20.12 | 2 | 372.3 | 28.6 | 46.3 | 28.2 |
| 1 1 2 | 4.0226 | 22.08 | 2 | 342.1 | 19.9 | 42.1 | 19.4 |
| 2 1 −3 | 3.8990 | 22.79 | 2 | 262.1 | 10.9 | 31.1 | 10.0 |
| −2 1 3 | 3.7905 | 23.45 | 2 | 419.9 | 26.4 | 48.1 | 22.6 |
| 0 1 3 | 3.7656 | 23.61 | 2 | 290.7 | 12.5 | 34.3 | 11.3 |
| −3 1 1 | 3.7514 | 23.70 | 2 | 213.6 | 6.7 | 23.8 | 5.4 |
| 1 2 1 | 3.7329 | 23.82 | 2 | 247.2 | 8.9 | 28.8 | 7.8 |
| 0 3 −1 | 3.7114 | 23.96 | 2 | 446.9 | 28.6 | 50.5 | 23.9 |
| 0 2 2 | 3.7038 | 24.01 | 2 | 250.9 | 9.0 | 34.6 | 11.2 |
| 1 −3 0 | 3.6998 | 24.03 | 2 | 212.2 | 6.4 | 25.6 | 6.1 |
| 2 1 1 | 3.6968 | 24.05 | 2 | 269.7 | 10.3 | 26.5 | 6.5 |
| 3 −1 0 | 3.6473 | 24.38 | 2 | 278.2 | 10.7 | 33.1 | 9.9 |
| 2 −2 2 | 3.6243 | 24.54 | 2 | 471.9 | 30.4 | 54.8 | 26.8 |
| 2 0 2 | 3.6175 | 24.59 | 2 | 289.3 | 11.4 | 36.7 | 12.0 |
| −3 1 2 | 3.5791 | 24.86 | 2 | 545.8 | 39.5 | 63.4 | 35.0 |
| 2 2 −1 | 3.5486 | 25.07 | 2 | 287.1 | 10.7 | 32.9 | 9.3 |
| 1 0 −4 | 3.5387 | 25.15 | 2 | 260.5 | 8.8 | 30.4 | 7.9 |
| 1 −3 2 | 3.5164 | 25.31 | 2 | 624.5 | 49.8 | 71.4 | 43.0 |
| −3 2 1 | 3.4003 | 26.19 | 2 | 482.5 | 27.7 | 52.4 | 21.6 |
| 2 −3 1 | 3.3663 | 26.46 | 2 | 227.2 | 6.0 | 22.4 | 3.9 |
| 2 0 −4 | 3.3558 | 26.54 | 2 | 306.4 | 10.9 | 40.9 | 12.9 |
| 0 0 4 | 3.3530 | 26.56 | 2 | 658.5 | 50.0 | 76.5 | 45.0 |
| 2 2 −3 | 3.3310 | 26.74 | 2 | 340.9 | 13.2 | 40.2 | 12.3 |
| 3 −1 1 | 3.3260 | 26.78 | 2 | 381.2 | 16.5 | 46.4 | 16.3 |
| 3 0 −3 | 3.3252 | 26.79 | 2 | 228.5 | 5.9 | 28.6 | 6.2 |
| 2 2 0 | 3.3199 | 26.83 | 2 | 663.1 | 49.7 | 77.1 | 44.8 |
| 2 1 −4 | 3.3018 | 26.98 | 2 | 354.0 | 14.0 | 42.6 | 13.5 |
| 3 1 −2 | 3.2988 | 27.01 | 2 | 592.6 | 39.1 | 70.6 | 37.1 |
| 0 2 −4 | 3.2851 | 27.12 | 2 | 578.3 | 36.9 | 69.5 | 35.6 |
| 0 3 −3 | 3.2686 | 27.26 | 2 | 365.6 | 14.6 | 44.5 | 14.5 |
| −2 3 1 | 3.2685 | 27.26 | 2 | 579.3 | 36.6 | 66.0 | 31.8 |
| −1 2 3 | 3.2595 | 27.34 | 2 | 555.0 | 33.4 | 68.2 | 33.9 |
| 0 3 1 | 3.2263 | 27.63 | 2 | 384.0 | 15.7 | 47.9 | 16.4 |
| 3 −2 1 | 3.1943 | 27.91 | 2 | 557.4 | 32.3 | 65.9 | 30.4 |
| −1 1 4 | 3.1727 | 28.10 | 2 | 338.8 | 11.8 | 41.1 | 11.6 |
| 2 −1 3 | 3.1551 | 28.26 | 2 | 525.4 | 27.9 | 64.4 | 28.3 |
| 3 1 −3 | 3.1281 | 28.51 | 2 | 275.6 | 7.5 | 34.8 | 8.1 |
| 1 3 0 | 3.1230 | 28.56 | 2 | 454.8 | 20.5 | 57.0 | 21.7 |
| 2 1 2 | 3.1186 | 28.60 | 2 | 299.0 | 8.8 | 37.0 | 9.2 |
| 1 −1 4 | 3.0969 | 28.81 | 2 | 441.2 | 18.9 | 51.5 | 17.4 |
| 3 1 0 | 3.0913 | 28.86 | 2 | 537.6 | 28.0 | 63.3 | 26.3 |
| −1 3 2 | 3.0191 | 29.56 | 2 | 736.2 | 49.8 | 87.4 | 47.9 |
| 2 2 −4 | 2.9859 | 29.90 | 2 | 1019.2 | 93.2 | 122.5 | 92.1 |
| 2 2 1 | 2.9726 | 30.04 | 2 | 315.4 | 8.8 | 38.9 | 9.2 |
| 3 −3 0 | 2.9397 | 30.38 | 2 | 617.5 | 33.1 | 76.4 | 34.7 |
| 1 0 4 | 2.9352 | 30.43 | 2 | 375.5 | 12.2 | 46.3 | 12.7 |
| 3 −1 2 | 2.9267 | 30.52 | 2 | 595.6 | 30.4 | 74.3 | 32.6 |
| −3 2 3 | 2.8934 | 30.88 | 2 | 267.1 | 6.0 | 36.9 | 7.9 |
| 3 1 −4 | 2.8442 | 31.43 | 2 | 477.4 | 18.4 | 63.0 | 22.2 |
| 1 −4 1 | 2.8416 | 31.46 | 2 | 383.1 | 11.8 | 51.7 | 14.9 |
| 0 3 2 | 2.8343 | 31.54 | 2 | 268.3 | 5.8 | 33.7 | 6.3 |
| −4 1 1 | 2.8314 | 31.57 | 2 | 608.1 | 29.5 | 77.3 | 33.1 |
| −3 1 4 | 2.8235 | 31.66 | 2 | 329.1 | 8.6 | 40.6 | 9.1 |
| 1 3 −4 | 2.8125 | 31.79 | 2 | 379.8 | 11.3 | 51.6 | 14.6 |
| 2 −3 3 | 2.8021 | 31.91 | 2 | 571.6 | 25.5 | 73.5 | 29.3 |
| 0 1 −5 | 2.7932 | 32.02 | 2 | 402.1 | 12.5 | 45.8 | 11.3 |
| 2 3 −3 | 2.7526 | 32.50 | 2 | 275.7 | 5.7 | 34.9 | 6.4 |
| 1 −3 4 | 2.7403 | 32.65 | 2 | 354.3 | 9.3 | 45.0 | 10.5 |
| −2 2 4 | 2.7171 | 32.94 | 2 | 445.3 | 14.4 | 54.3 | 15.1 |
| −1 2 4 | 2.7083 | 33.05 | 2 | 263.9 | 5.0 | 34.1 | 5.9 |
| 2 −4 0 | 2.7036 | 33.11 | 2 | 257.8 | 4.8 | 33.4 | 5.7 |
| 0 4 0 | 2.6722 | 33.51 | 2 | 521.9 | 19.1 | 64.2 | 20.5 |
| 1 2 3 | 2.6637 | 33.62 | 2 | 287.3 | 5.7 | 35.1 | 6.1 |
| −4 2 2 | 2.6570 | 33.71 | 2 | 278.1 | 5.4 | 36.4 | 6.5 |
| 2 1 3 | 2.6391 | 33.94 | 2 | 316.3 | 6.8 | 40.4 | 7.9 |
| 2 2 −5 | 2.6233 | 34.15 | 2 | 315.0 | 6.7 | 39.8 | 7.6 |
| 3 2 −4 | 2.5909 | 34.59 | 2 | 271.4 | 4.8 | 34.2 | 5.5 |
| 3 −2 3 | 2.5482 | 35.19 | 2 | 316.0 | 6.3 | 43.1 | 8.4 |
| 4 0 −4 | 2.4939 | 35.98 | 2 | 248.7 | 3.7 | 34.7 | 5.2 |
| 0 3 3 | 2.4692 | 36.35 | 2 | 367.4 | 7.9 | 51.5 | 11.3 |
| −3 1 5 | 2.4559 | 36.56 | 2 | 318.9 | 5.9 | 41.1 | 7.1 |
| −3 4 1 | 2.4263 | 37.02 | 2 | 302.3 | 5.2 | 42.8 | 7.6 |
| 1 0 5 | 2.4208 | 37.11 | 2 | 397.0 | 8.8 | 52.6 | 11.4 |
| 2 3 1 | 2.4206 | 37.11 | 2 | 311.2 | 5.4 | 38.5 | 6.1 |
| −2 4 2 | 2.4096 | 37.29 | 2 | 324.8 | 5.9 | 44.4 | 8.0 |
| 3 2 1 | 2.4070 | 37.33 | 2 | 425.9 | 10.0 | 55.8 | 12.6 |
| 4 −2 2 | 2.3389 | 38.46 | 2 | 409.8 | 8.7 | 56.4 | 12.2 |
| 0 2 −6 | 2.3051 | 39.04 | 2 | 288.5 | 4.2 | 38.6 | 5.6 |
| 3 3 −4 | 2.2833 | 39.43 | 2 | 424.3 | 8.8 | 52.8 | 10.3 |
| 1 4 1 | 2.2678 | 39.71 | 2 | 352.1 | 6.0 | 43.2 | 6.8 |
| −3 3 4 | 2.2515 | 40.01 | 2 | 361.4 | 6.2 | 47.2 | 8.0 |
| 4 1 −5 | 2.2274 | 40.46 | 2 | 374.0 | 6.5 | 48.2 | 8.2 |
| −5 2 1 | 2.2246 | 40.52 | 2 | 291.2 | 3.9 | 38.4 | 5.2 |
| 3 −4 3 | 2.2028 | 40.94 | 2 | 299.6 | 4.1 | 38.8 | 5.2 |
| 1 4 −5 | 2.1989 | 41.01 | 2 | 394.5 | 7.0 | 51.1 | 9.0 |
| 5 0 −1 | 2.1908 | 41.17 | 2 | 324.5 | 4.7 | 42.6 | 6.2 |
| −1 4 3 | 2.1678 | 41.63 | 2 | 366.3 | 5.8 | 49.6 | 8.2 |
| 1 −1 6 | 2.1483 | 42.02 | 2 | 434.1 | 8.0 | 56.6 | 10.5 |
| −3 1 6 | 2.1453 | 42.09 | 2 | 578.6 | 14.2 | 74.8 | 18.3 |
| 4 2 0 | 2.1389 | 42.22 | 2 | 337.4 | 4.8 | 43.3 | 6.1 |
| 3 −5 0 | 2.1022 | 42.99 | 2 | 484.3 | 9.5 | 64.3 | 13.0 |
| 1 5 −2 | 2.1014 | 43.01 | 2 | 438.4 | 7.8 | 56.9 | 10.2 |
| 5 1 −2 | 2.0948 | 43.15 | 2 | 375.2 | 5.6 | 50.3 | 7.9 |
| 5 1 −3 | 2.0891 | 43.27 | 2 | 363.8 | 5.3 | 50.0 | 7.8 |
| 1 −3 6 | 2.0854 | 43.35 | 2 | 374.9 | 5.6 | 50.4 | 7.9 |
| 1 −5 4 | 2.0757 | 43.57 | 2 | 433.8 | 7.4 | 58.3 | 10.5 |
| 1 5 −1 | 2.0678 | 43.74 | 2 | 308.0 | 3.7 | 41.2 | 5.2 |
| −2 3 5 | 2.0509 | 44.12 | 2 | 341.7 | 4.5 | 45.9 | 6.4 |
| 5 1 −1 | 2.0508 | 44.12 | 2 | 445.5 | 7.6 | 60.3 | 11.0 |
| 4 1 2 | 2.0457 | 44.24 | 2 | 319.2 | 3.9 | 43.3 | 5.6 |
| 0 5 1 | 2.0247 | 44.72 | 2 | 328.5 | 4.0 | 44.8 | 5.9 |
| 0 4 −6 | 2.0150 | 44.95 | 2 | 364.5 | 4.9 | 49.3 | 7.1 |
| 2 2 4 | 2.0113 | 45.04 | 2 | 427.2 | 6.7 | 57.4 | 9.6 |
| −4 1 6 | 2.0067 | 45.15 | 2 | 393.1 | 5.6 | 53.8 | 8.4 |
| 1 0 −7 | 2.0011 | 45.28 | 2 | 487.8 | 8.6 | 65.1 | 12.2 |
| 5 0 −5 | 1.9951 | 45.42 | 2 | 359.9 | 4.6 | 45.7 | 6.0 |
| 5 0 1 | 1.9856 | 45.65 | 2 | 346.8 | 4.2 | 45.1 | 5.8 |
| 2 1 5 | 1.9670 | 46.11 | 2 | 415.1 | 6.0 | 57.0 | 9.1 |
| 3 0 −7 | 1.9669 | 46.11 | 2 | 414.7 | 5.9 | 59.2 | 9.8 |
| 3 1 4 | 1.9478 | 46.59 | 2 | 408.1 | 5.6 | 58.2 | 9.3 |
| 2 4 −6 | 1.9341 | 46.94 | 2 | 360.3 | 4.3 | 47.8 | 6.2 |
| 2 5 −3 | 1.9309 | 47.02 | 2 | 537.7 | 9.6 | 75.7 | 15.5 |
| 0 3 −7 | 1.9280 | 47.10 | 2 | 513.0 | 8.7 | 72.4 | 14.1 |
| −4 5 1 | 1.9180 | 47.36 | 2 | 394.1 | 5.1 | 56.1 | 8.4 |
| −5 3 4 | 1.9040 | 47.73 | 2 | 449.0 | 6.4 | 61.7 | 10.0 |
| 5 −4 1 | 1.8906 | 48.09 | 2 | 363.0 | 4.1 | 48.2 | 6.0 |
| 2 5 −1 | 1.8866 | 48.20 | 2 | 307.9 | 3.0 | 46.7 | 5.7 |
| 2 −6 2 | 1.8712 | 48.62 | 2 | 480.8 | 7.1 | 67.9 | 11.8 |
| 1 −6 3 | 1.8639 | 48.82 | 2 | 362.5 | 4.0 | 53.2 | 7.2 |
| 3 −5 4 | 1.8527 | 49.13 | 2 | 387.6 | 4.5 | 54.2 | 7.4 |
| −6 2 3 | 1.8484 | 49.26 | 2 | 368.8 | 4.0 | 51.8 | 6.7 |
| 2 1 −8 | 1.8057 | 50.50 | 2 | 339.1 | 3.2 | 48.0 | 5.5 |
| 0 6 −4 | 1.7956 | 50.81 | 2 | 342.2 | 3.2 | 49.4 | 5.8 |
| −6 2 4 | 1.7895 | 50.99 | 2 | 325.0 | 2.9 | 46.7 | 5.1 |
| 3 2 4 | 1.7672 | 51.68 | 2 | 355.7 | 3.4 | 51.0 | 6.0 |
| 5 −5 0 | 1.7638 | 51.79 | 2 | 474.7 | 6.0 | 68.4 | 10.7 |
| 1 −6 5 | 1.7178 | 53.29 | 2 | 335.8 | 2.8 | 49.6 | 5.4 |
| 4 3 2 | 1.6576 | 55.38 | 2 | 335.6 | 2.6 | 50.4 | 5.2 |
| 0 1 8 | 1.5894 | 57.98 | 2 | 345.9 | 2.5 | 51.9 | 5.2 |
| 1 −7 4 | 1.5791 | 58.39 | 2 | 383.7 | 3.0 | 56.4 | 6.0 |

### Limits

As a test, six supercells were drawn from the harmonic phonons' own distribution of displacements, with zero-point motion. This is the rms force that the harmonic constants miss in them, as a share of the whole, at the first of 100, 300 and 600 K where it passes 40%. A large share need not shift an element's mean frequency much.

| T (K) | All atoms of S18 | In | I | Ho | Ra |
| --- | --- | --- | --- | --- | --- |
| 300 | 40% | 37% | 40% | 35% | 48% |
| 600 | 55% | 48% | 56% | 45% | 62% |

Texture, absorption, anomalous scattering and diffuse scattering are left out. The peaks' angles have no error bar, since PET-MAD's relaxed structure is too far from DFT's for their lines to be compared. No thermal expansion could be calculated for S18, so its cell is the static one, and a warm sample's lines would shift. Neutrons are strongly absorbed by natural In, and that absorption is left out. For these phonons DFT's structure of S18 was relaxed afresh in PET-MAD, which changed it by 7.3% in volume and up to 0.69 Å in an atom's place. Only the thermal motion and expansion come from the result, which can differ from the search's structure too. In S18 55% of the rms force at 600 K isn't harmonic, so its values at that temperature and above are rough. For Ra in S18 48% of the rms force isn't harmonic at 300 K, so that element's motion is rough from there. No separate long-range electric term is added to the phonons, so the splitting of longitudinal from transverse optical modes is missing at Γ and rough near it.

Relaxed in PET-MAD, S18 has the same structure as F1, with no atom over 0.01 Å from its counterpart. So the thermal motion and expansion here are that one structure's, and can't tell those polymorphs apart.

## Local structure and the atoms' vibrations of polymorph S18

The potential here is PET-MAD (pet-mad-s v1.6.0), an open one that learned r²SCAN and covers these elements. It has no spin–orbit coupling, and no bar covers that. Ra is given a mass of 226.03, and the heat and damage of radioactive decay are left out.

Total scattering and X-ray absorption fine structure see distances between atoms, blurred by vibration. Neighbours tend to move together, so the blur is less than their separate motions would give. For two atoms joined by the unit vector d, the mean square relative displacement is σ² = d·U₁·d + d·U₂·d − 2⟨(d·u₁)(d·u₂)⟩, where U is an atom's own mean square displacement and the last term is summed over all the phonons with their phases.

### Polymorph S18

The phonons are PET-MAD's, from a supercell of 144 atoms and a mesh of 8×8×6 wave vectors. Distances are those of its static structure, with no thermal expansion.

#### Near contacts

Each row is a set of contacts that symmetry makes equal, in the first shell of its two elements. Two elements are listed if their shortest distance is within 1.25 times the larger of their nearest-neighbour distances. A shell ends at the widest gap in their distances that begins within 1.35 times the shortest. σ² is in Å². The last column is the share of the two atoms' separate motion at 300 K that their moving together removes.

| Pair | Length (Å) | In the primitive cell | σ² at 20 K | σ² at 100 K | σ² at 200 K | σ² at 300 K | σ² at 450 K | σ² at 600 K | Correlation |
| --- | --- | --- | --- | --- | --- | --- | --- | --- | --- |
| In–I | 2.663 | 1 | 0.0014 | 0.0016 | 0.0023 | 0.0032 | 0.0046 | 0.0060 | 96% |
| In–I | 2.713 | 1 | 0.0015 | 0.0018 | 0.0027 | 0.0038 | 0.0056 | 0.0074 | 95% |
| In–I | 2.715 | 1 | 0.0015 | 0.0018 | 0.0027 | 0.0038 | 0.0056 | 0.0073 | 95% |
| In–I | 2.730 | 1 | 0.0016 | 0.0019 | 0.0030 | 0.0042 | 0.0061 | 0.0081 | 96% |
| In–I | 2.739 | 1 | 0.0017 | 0.0021 | 0.0033 | 0.0046 | 0.0067 | 0.0089 | 94% |
| In–I | 2.744 | 1 | 0.0016 | 0.0020 | 0.0031 | 0.0044 | 0.0064 | 0.0085 | 95% |
| In–I | 2.745 | 1 | 0.0017 | 0.0020 | 0.0032 | 0.0045 | 0.0066 | 0.0087 | 94% |
| In–I | 2.746 | 1 | 0.0017 | 0.0021 | 0.0032 | 0.0046 | 0.0067 | 0.0088 | 93% |
| In–I | 2.750 | 1 | 0.0017 | 0.0020 | 0.0032 | 0.0045 | 0.0066 | 0.0087 | 94% |
| In–I | 2.751 | 1 | 0.0017 | 0.0021 | 0.0033 | 0.0046 | 0.0067 | 0.0089 | 94% |
| In–I | 2.752 | 1 | 0.0017 | 0.0021 | 0.0033 | 0.0046 | 0.0068 | 0.0089 | 95% |
| In–I | 2.784 | 1 | 0.0018 | 0.0023 | 0.0036 | 0.0052 | 0.0076 | 0.0100 | 92% |
| In–I | 2.787 | 1 | 0.0018 | 0.0024 | 0.0038 | 0.0054 | 0.0080 | 0.0105 | 94% |
| In–I | 2.788 | 1 | 0.0018 | 0.0024 | 0.0040 | 0.0057 | 0.0084 | 0.0111 | 94% |
| In–I | 2.810 | 1 | 0.0019 | 0.0025 | 0.0040 | 0.0058 | 0.0085 | 0.0113 | 93% |
| In–I | 2.821 | 1 | 0.0020 | 0.0028 | 0.0046 | 0.0066 | 0.0098 | 0.0130 | 93% |
| Ho–I | 2.972 | 1 | 0.0019 | 0.0029 | 0.0050 | 0.0073 | 0.0107 | 0.0143 | 89% |
| Ho–I | 3.015 | 1 | 0.0020 | 0.0032 | 0.0055 | 0.0080 | 0.0119 | 0.0158 | 87% |
| Ho–I | 3.041 | 1 | 0.0022 | 0.0035 | 0.0062 | 0.0090 | 0.0134 | 0.0178 | 88% |
| Ho–I | 3.051 | 1 | 0.0022 | 0.0036 | 0.0064 | 0.0094 | 0.0139 | 0.0185 | 84% |
| Ho–I | 3.069 | 1 | 0.0023 | 0.0039 | 0.0069 | 0.0101 | 0.0151 | 0.0200 | 87% |
| Ho–I | 3.069 | 1 | 0.0023 | 0.0038 | 0.0068 | 0.0099 | 0.0147 | 0.0196 | 83% |
| Ho–I | 3.080 | 1 | 0.0023 | 0.0038 | 0.0069 | 0.0101 | 0.0150 | 0.0199 | 82% |
| Ho–I | 3.084 | 1 | 0.0023 | 0.0039 | 0.0069 | 0.0102 | 0.0151 | 0.0201 | 83% |
| Ho–I | 3.097 | 1 | 0.0023 | 0.0038 | 0.0068 | 0.0099 | 0.0148 | 0.0196 | 80% |
| Ho–I | 3.099 | 1 | 0.0023 | 0.0040 | 0.0071 | 0.0105 | 0.0156 | 0.0207 | 78% |
| Ho–I | 3.126 | 1 | 0.0023 | 0.0040 | 0.0071 | 0.0105 | 0.0156 | 0.0207 | 87% |
| Ho–I | 3.153 | 1 | 0.0025 | 0.0044 | 0.0080 | 0.0117 | 0.0174 | 0.0231 | 85% |
| Ra–I | 3.423 | 1 | 0.0026 | 0.0050 | 0.0092 | 0.0136 | 0.0203 | 0.0270 | 81% |
| Ra–I | 3.543 | 1 | 0.0029 | 0.0065 | 0.0123 | 0.0183 | 0.0273 | 0.0364 | 69% |
| Ra–I | 3.553 | 1 | 0.0031 | 0.0070 | 0.0134 | 0.0198 | 0.0296 | 0.0394 | 70% |
| Ra–I | 3.553 | 1 | 0.0034 | 0.0081 | 0.0155 | 0.0230 | 0.0343 | 0.0457 | 72% |
| Ra–I | 3.579 | 1 | 0.0033 | 0.0078 | 0.0149 | 0.0221 | 0.0330 | 0.0439 | 70% |
| Ra–I | 3.581 | 1 | 0.0033 | 0.0081 | 0.0155 | 0.0230 | 0.0343 | 0.0457 | 73% |
| Ra–I | 3.593 | 1 | 0.0033 | 0.0076 | 0.0145 | 0.0216 | 0.0323 | 0.0430 | 74% |
| Ra–I | 3.631 | 1 | 0.0038 | 0.0099 | 0.0191 | 0.0284 | 0.0424 | 0.0565 | 65% |
| Ra–I | 3.638 | 1 | 0.0036 | 0.0089 | 0.0170 | 0.0254 | 0.0379 | 0.0505 | 62% |
| Ra–I | 3.653 | 1 | 0.0042 | 0.0118 | 0.0228 | 0.0340 | 0.0509 | 0.0678 | 74% |
| Ra–I | 3.658 | 1 | 0.0034 | 0.0088 | 0.0168 | 0.0250 | 0.0373 | 0.0497 | 60% |
| Ra–I | 3.666 | 1 | 0.0039 | 0.0104 | 0.0200 | 0.0299 | 0.0446 | 0.0595 | 63% |
| Ra–I | 3.669 | 1 | 0.0039 | 0.0102 | 0.0197 | 0.0293 | 0.0438 | 0.0583 | 66% |
| Ra–I | 3.702 | 1 | 0.0042 | 0.0119 | 0.0230 | 0.0343 | 0.0513 | 0.0683 | 65% |
| Ra–I | 3.707 | 1 | 0.0047 | 0.0140 | 0.0273 | 0.0407 | 0.0609 | 0.0812 | 54% |
| Ra–I | 3.728 | 1 | 0.0047 | 0.0140 | 0.0272 | 0.0406 | 0.0607 | 0.0809 | 50% |
| Ra–I | 3.748 | 1 | 0.0048 | 0.0145 | 0.0283 | 0.0423 | 0.0633 | 0.0844 | 54% |
| Ra–I | 3.748 | 1 | 0.0050 | 0.0152 | 0.0296 | 0.0442 | 0.0661 | 0.0881 | 60% |
| Ra–I | 3.756 | 1 | 0.0044 | 0.0123 | 0.0239 | 0.0357 | 0.0534 | 0.0712 | 68% |
| Ra–I | 3.758 | 1 | 0.0043 | 0.0122 | 0.0237 | 0.0354 | 0.0529 | 0.0705 | 56% |
| Ra–I | 3.768 | 1 | 0.0049 | 0.0147 | 0.0287 | 0.0428 | 0.0640 | 0.0853 | 50% |
| Ra–I | 3.773 | 1 | 0.0040 | 0.0110 | 0.0213 | 0.0318 | 0.0476 | 0.0634 | 52% |
| Ra–I | 3.790 | 1 | 0.0044 | 0.0125 | 0.0242 | 0.0361 | 0.0540 | 0.0720 | 61% |
| Ra–I | 3.797 | 1 | 0.0048 | 0.0143 | 0.0278 | 0.0416 | 0.0622 | 0.0829 | 55% |
| Ra–I | 3.800 | 1 | 0.0046 | 0.0134 | 0.0261 | 0.0390 | 0.0583 | 0.0777 | 64% |
| Ra–I | 3.820 | 1 | 0.0050 | 0.0153 | 0.0298 | 0.0445 | 0.0666 | 0.0887 | 65% |
| Ra–I | 3.834 | 1 | 0.0040 | 0.0108 | 0.0208 | 0.0310 | 0.0463 | 0.0617 | 53% |
| Ra–I | 3.840 | 1 | 0.0047 | 0.0141 | 0.0275 | 0.0410 | 0.0614 | 0.0818 | 53% |
| Ra–I | 3.841 | 1 | 0.0049 | 0.0149 | 0.0291 | 0.0435 | 0.0650 | 0.0867 | 51% |
| Ra–I | 3.850 | 1 | 0.0057 | 0.0185 | 0.0362 | 0.0542 | 0.0811 | 0.1081 | 43% |
| Ra–I | 3.882 | 1 | 0.0046 | 0.0140 | 0.0272 | 0.0406 | 0.0608 | 0.0810 | 40% |
| Ra–I | 3.888 | 1 | 0.0053 | 0.0166 | 0.0325 | 0.0486 | 0.0727 | 0.0969 | 55% |
| Ra–I | 3.974 | 1 | 0.0054 | 0.0173 | 0.0338 | 0.0505 | 0.0755 | 0.1007 | 56% |

Where a shell is narrow, a measurement sees its thermal σ² and the static variance of its lengths added together. By kind, and split at any gap of over 0.2 Å, these are:

| Pair | Contacts in the primitive cell | Mean length (Å) | Static variance (Å²) | Thermal σ² at 20 K (Å²) | At 300 K | Range of lengths (Å) | Range of σ² at 300 K |
| --- | --- | --- | --- | --- | --- | --- | --- |
| In–I | 16 | 2.752 | 0.0015 | 0.0017 | 0.0047 | 2.663 to 2.821 | 0.0032 to 0.0066 |
| Ho–I | 12 | 3.071 | 0.0021 | 0.0022 | 0.0097 | 2.972 to 3.153 | 0.0073 to 0.0117 |
| Ra–I | 33 | 3.720 | 0.0144 | 0.0042 | 0.0343 | 3.423 to 3.974 | 0.0136 to 0.0542 |

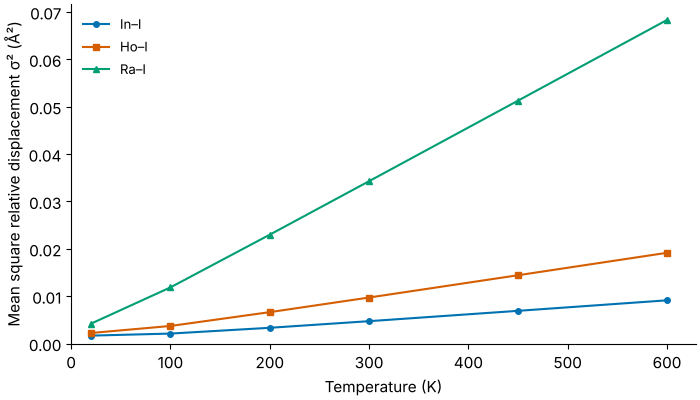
The mean σ² of each kind of near contact in S18. A stiff bond has a small value that rises slowly.

#### Pair distribution

Every pair within 13.5 Å adds a Gaussian of variance σ² at its distance. With ρᵢⱼ(r) the pairs of two elements per Å and per atom, each counted from both of its atoms, ρ the atoms per Å³ and w an element's weight, G(r) = Σ wᵢ·wⱼ·ρᵢⱼ(r)/(⟨w⟩²·r) − 4πr·ρ. Here ρ = 1/50.533. For X-rays w is taken as the atomic number, and for neutrons it is the natural element's scattering length in pymatgen's table. At 300 K, in 1/Å²:

| r (Å) | X-rays | neutrons |
| --- | --- | --- |
| 1.20 | −0.30 | −0.30 |
| 1.30 | −0.32 | −0.32 |
| 1.40 | −0.35 | −0.35 |
| 1.50 | −0.37 | −0.37 |
| 1.60 | −0.40 | −0.40 |
| 1.70 | −0.42 | −0.42 |
| 1.80 | −0.45 | −0.45 |
| 1.90 | −0.47 | −0.47 |
| 2.00 | −0.50 | −0.50 |
| 2.10 | −0.52 | −0.52 |
| 2.20 | −0.55 | −0.55 |
| 2.30 | −0.57 | −0.57 |
| 2.40 | −0.60 | −0.60 |
| 2.50 | −0.62 | −0.62 |
| 2.60 | −0.45 | −0.49 |
| 2.70 | 0.44 | 0.22 |
| 2.80 | 0.36 | 0.16 |
| 2.90 | −0.23 | −0.24 |
| 3.00 | 0.00 | 0.11 |
| 3.10 | 0.05 | 0.17 |
| 3.20 | −0.34 | −0.27 |
| 3.30 | −0.51 | −0.48 |
| 3.40 | −0.30 | −0.25 |
| 3.50 | 0.08 | 0.17 |
| 3.60 | 0.40 | 0.51 |
| 3.70 | 0.53 | 0.64 |
| 3.80 | 0.52 | 0.60 |
| 3.90 | 0.46 | 0.51 |
| 4.00 | 0.46 | 0.46 |
| 4.10 | 0.54 | 0.52 |
| 4.20 | 0.71 | 0.69 |
| 4.30 | 0.86 | 0.86 |
| 4.40 | 0.83 | 0.83 |
| 4.50 | 0.62 | 0.60 |
| 4.60 | 0.38 | 0.34 |
| 4.70 | 0.15 | 0.10 |
| 4.80 | −0.08 | −0.13 |
| 4.90 | −0.29 | −0.33 |
| 5.00 | −0.46 | −0.49 |
| 5.10 | −0.56 | −0.58 |
| 5.20 | −0.61 | −0.62 |
| 5.30 | −0.62 | −0.62 |
| 5.40 | −0.62 | −0.61 |
| 5.50 | −0.62 | −0.61 |
| 5.60 | −0.62 | −0.61 |
| 5.70 | −0.59 | −0.57 |
| 5.80 | −0.50 | −0.49 |
| 5.90 | −0.37 | −0.35 |
| 6.00 | −0.21 | −0.20 |
| 6.10 | −0.08 | −0.08 |
| 6.20 | −0.01 | −0.02 |
| 6.30 | 0.04 | 0.02 |
| 6.40 | 0.13 | 0.11 |
| 6.50 | 0.26 | 0.25 |
| 6.60 | 0.39 | 0.39 |
| 6.70 | 0.48 | 0.48 |
| 6.80 | 0.50 | 0.49 |
| 6.90 | 0.46 | 0.45 |
| 7.00 | 0.39 | 0.38 |
| 7.10 | 0.29 | 0.29 |
| 7.20 | 0.17 | 0.17 |
| 7.30 | 0.04 | 0.03 |
| 7.40 | −0.08 | −0.10 |
| 7.50 | −0.16 | −0.19 |
| 7.60 | −0.19 | −0.23 |
| 7.70 | −0.17 | −0.21 |
| 7.80 | −0.12 | −0.16 |
| 7.90 | −0.06 | −0.10 |
| 8.00 | 0.00 | −0.04 |

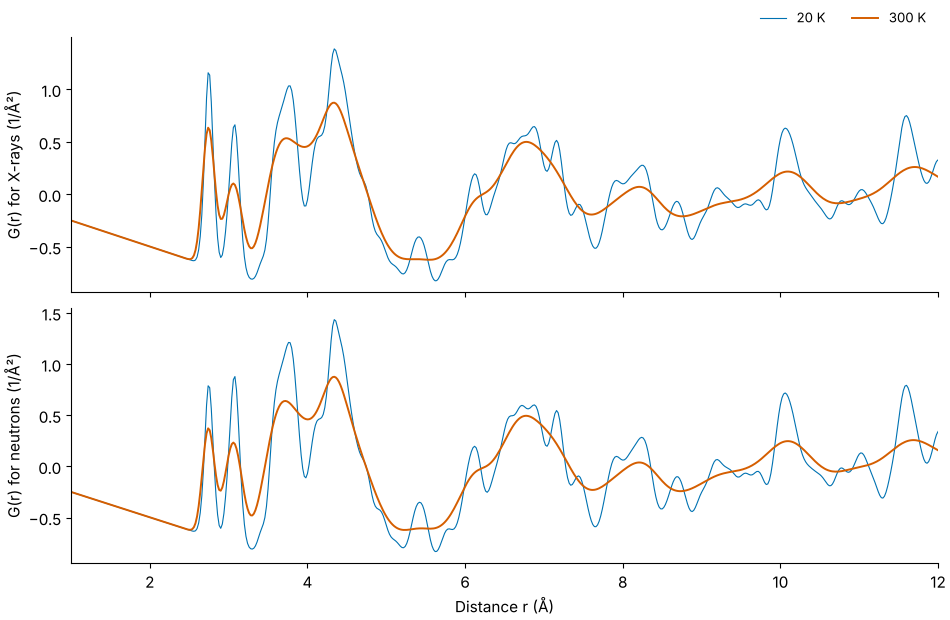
The reduced pair distribution function of S18 at 20 and 300 K, weighted for X-rays and for neutrons. The peaks' widths come from harmonic vibration alone, with no instrument's blur.

#### Kinetic energies and isotopes

An atom's kinetic energy K is half of its share of every mode's energy, and its mean force constant is its mass times its mean square angular frequency. K exceeds the classical 3kT/2 by an amount that, when hot, goes as the force constant over the mass, so among one element's sites the stiffest draws the heavy isotopes most. Modes too soft to count elsewhere are given their classical energy here. For a nominal isotope one unit heavier than the element's mean mass m, whether or not it has one, ln β = (K/kT − 3/2)/(m + 1), to first order in the mass. For the first site below at 300 K that is (40.158/25.852 − 1.5)/(114.82 + 1) = 0.46×10⁻³. Between two phases at equilibrium the difference of their 1000 ln β is the vibrational part of the fractionation, per thousand. In the heaviest elements the nucleus's size matters more.

| Element | Atoms | Nearest neighbour (Å) | K at 20 K (meV) | K at 300 K | K at 600 K | Force constant (N/m) | 1000 ln β at 300 K | At 600 K |
| --- | --- | --- | --- | --- | --- | --- | --- | --- |
| In | 1 | 2.730 | 11.296 | 40.158 | 78.252 | 127 | 0.46 | 0.12 |
| In | 1 | 2.663 | 11.470 | 40.241 | 78.295 | 135 | 0.49 | 0.12 |
| In | 1 | 2.713 | 11.429 | 40.211 | 78.279 | 132 | 0.48 | 0.12 |
| In | 1 | 2.739 | 11.368 | 40.172 | 78.259 | 128 | 0.47 | 0.12 |
| I | 1 | 2.746 | 6.256 | 39.248 | 77.793 | 48 | 0.14 | 0.04 |
| I | 1 | 3.080 | 6.025 | 39.117 | 77.726 | 34 | 0.10 | 0.03 |
| I | 1 | 3.015 | 5.980 | 39.131 | 77.733 | 36 | 0.11 | 0.03 |
| I | 1 | 3.097 | 6.413 | 39.150 | 77.742 | 38 | 0.11 | 0.03 |
| I | 1 | 3.099 | 5.700 | 39.076 | 77.705 | 30 | 0.09 | 0.02 |
| I | 1 | 2.752 | 6.058 | 39.212 | 77.774 | 44 | 0.13 | 0.03 |
| I | 1 | 2.750 | 6.453 | 39.268 | 77.802 | 50 | 0.15 | 0.04 |
| I | 1 | 2.744 | 6.432 | 39.266 | 77.802 | 50 | 0.15 | 0.04 |
| I | 1 | 2.663 | 6.896 | 39.377 | 77.858 | 61 | 0.18 | 0.05 |
| I | 1 | 3.069 | 5.649 | 39.070 | 77.702 | 29 | 0.09 | 0.02 |
| I | 1 | 2.810 | 6.644 | 39.252 | 77.794 | 48 | 0.14 | 0.04 |
| I | 1 | 2.788 | 6.480 | 39.240 | 77.788 | 47 | 0.14 | 0.04 |
| I | 1 | 2.787 | 6.718 | 39.273 | 77.805 | 50 | 0.15 | 0.04 |
| I | 1 | 2.751 | 6.590 | 39.289 | 77.813 | 52 | 0.15 | 0.04 |
| I | 1 | 2.972 | 6.158 | 39.153 | 77.744 | 38 | 0.11 | 0.03 |
| I | 1 | 3.084 | 6.093 | 39.130 | 77.732 | 36 | 0.11 | 0.03 |
| I | 1 | 3.051 | 6.050 | 39.120 | 77.727 | 34 | 0.10 | 0.03 |
| I | 1 | 3.069 | 5.805 | 39.092 | 77.713 | 32 | 0.09 | 0.02 |
| I | 1 | 2.713 | 6.378 | 39.296 | 77.817 | 53 | 0.16 | 0.04 |
| I | 1 | 2.745 | 6.416 | 39.256 | 77.796 | 48 | 0.14 | 0.04 |
| I | 1 | 2.715 | 6.552 | 39.311 | 77.825 | 54 | 0.16 | 0.04 |
| I | 1 | 2.739 | 6.204 | 39.229 | 77.783 | 46 | 0.14 | 0.03 |
| I | 1 | 3.041 | 6.149 | 39.133 | 77.734 | 36 | 0.11 | 0.03 |
| I | 1 | 2.784 | 7.017 | 39.299 | 77.818 | 53 | 0.16 | 0.04 |
| I | 1 | 2.730 | 6.549 | 39.300 | 77.819 | 53 | 0.16 | 0.04 |
| I | 1 | 2.821 | 6.261 | 39.198 | 77.767 | 42 | 0.13 | 0.03 |
| Ho | 1 | 3.015 | 8.872 | 39.545 | 77.941 | 101 | 0.18 | 0.04 |
| Ho | 1 | 2.972 | 8.518 | 39.501 | 77.919 | 95 | 0.17 | 0.04 |
| Ra | 1 | 3.423 | 5.034 | 39.000 | 77.667 | 40 | 0.04 | 0.01 |
| Ra | 1 | 3.553 | 4.876 | 38.977 | 77.656 | 36 | 0.03 | 0.01 |
| Ra | 1 | 3.543 | 4.931 | 38.985 | 77.660 | 37 | 0.04 | 0.01 |
| Ra | 1 | 3.553 | 4.814 | 38.972 | 77.653 | 35 | 0.03 | 0.01 |

### Limits

As a test, six supercells were drawn from the harmonic phonons' own distribution of displacements, with zero-point motion. This is the rms force that the harmonic constants miss in them, as a share of the whole, at the first of 100, 300 and 600 K where it passes 40%. A large share need not shift an element's mean frequency much.

| T (K) | All atoms of S18 | In | I | Ho | Ra |
| --- | --- | --- | --- | --- | --- |
| 300 | 40% | 37% | 40% | 35% | 48% |
| 600 | 55% | 48% | 56% | 45% | 62% |

The motion is harmonic, so the peaks are symmetric. These values have no error bar of their own. For these phonons DFT's structure of S18 was relaxed afresh in PET-MAD, which changed it by 7.3% in volume and up to 0.69 Å in an atom's place. The phonons are those of the result, which can differ from the search's structure too. In S18 55% of the rms force at 600 K isn't harmonic, so its values at that temperature and above are rough. For Ra in S18 48% of the rms force isn't harmonic at 300 K, so that element's motion is rough from there. No separate long-range electric term is added to the phonons, so the splitting of longitudinal from transverse optical modes is missing at Γ and rough near it. Neutrons are strongly absorbed by natural In, and that absorption is left out.

Relaxed in PET-MAD, S18 has the same structure as F1, with no atom over 0.01 Å from its counterpart. So these values are that one structure's, and can't tell those polymorphs apart.

## Optical properties of Ra2HoIn2I13 in polymorph S18

It is one ordered structure, in space group P1.

#### Set-up

The cell has 36 atoms, and these vectors in Å, which fix the axes x, y and z and all fractional coordinates: a₁ = (11.3511, 0.3437, -0.0542); a₂ = (-2.6747, 11.0560, -0.2771); a₃ = (-3.6276, -3.6810, 13.5269). The 4f electrons of Ho are kept in the core, so their levels, moments and transitions are left out. The ground state is that of r²SCAN+rVV10 in VASP, at 600 eV on a 2×2×2 mesh, with 292 valence electrons.

```
       N       E                     dE             d eps       ncg     rms          rms(c)
DAV:   1    -0.108960991852E+04   -0.10896E+04   -0.10432E+01  5232   0.136E+01    0.605E+00
DAV:   2    -0.108955668624E+04    0.53232E-01   -0.88795E-01  5760   0.919E+00    0.445E+00
DAV:   3    -0.108954062046E+04    0.16066E-01   -0.25966E-01  5760   0.323E+00    0.244E+00
DAV:   4    -0.108954490656E+04   -0.42861E-02   -0.69258E-02  5760   0.218E+00    0.104E+00
DAV:   5    -0.108954611683E+04   -0.12103E-02   -0.14766E-02  5760   0.987E-01    0.752E-01
DAV:   6    -0.108954576265E+04    0.35418E-03   -0.40704E-03  5760   0.558E-01    0.415E-01
DAV:   7    -0.108954569751E+04    0.65140E-04   -0.36510E-03  5760   0.369E-01    0.337E-01
DAV:   8    -0.108954573329E+04   -0.35775E-04   -0.10815E-03  5736   0.264E-01    0.110E-01
DAV:   9    -0.108954576285E+04   -0.29559E-04   -0.28532E-04  3720   0.118E-01    0.115E-01
DAV:  10    -0.108954577429E+04   -0.11443E-04   -0.11740E-04  2704   0.837E-02    0.113E-01
DAV:  11    -0.108954577716E+04   -0.28726E-05   -0.61834E-05  2496   0.848E-02
   1 F= -.10895458E+04 E0= -.10895458E+04  d E =-.714394E-13
```

Its density was then held while many empty bands were found on other meshes. ε₂ is the sum of the squared dipoles of all the vertical transitions at each energy, integrated by tetrahedra, and ε₁ follows from it by the Kramers–Kronig relation. This treats electrons and holes as independent, so it has no excitons, no local fields and no transitions that need a phonon. These are the optical run's main settings.

```
ENCUT = 600
NBANDS = 607
ISMEAR = -5
SIGMA = 0.03
METAGGA = R2SCAN
LUSE_VDW = True
BPARAM = 11.95
CPARAM = 0.0093
ICHARG = 11
LOPTICS = True
OMEGAMAX = 120
NEDOS = 12001
CSHIFT = 1e-06
```

#### Convergence

On the 2×2×2 mesh VASP's real part begins with the static tensor:

```
  frequency dependent      REAL DIELECTRIC FUNCTION (independent particle, no local field effects) density-density
     E(ev)        X           Y           Z          XY          YZ          ZX
    0.000000    4.165128    4.224337    4.292952    0.067547   -0.009366   -0.010352
```

On the 3×3×2 mesh VASP's real part begins with the static tensor:

```
  frequency dependent      REAL DIELECTRIC FUNCTION (independent particle, no local field effects) density-density
     E(ev)        X           Y           Z          XY          YZ          ZX
    0.000000    4.167765    4.230648    4.302631    0.067888   -0.009746   -0.010092
```

| Mesh | Distinct points | Bands | Complete to (eV) | Least direct gap (eV) | ε₁(0) along x | Along y | Along z | Mean |
| --- | --- | --- | --- | --- | --- | --- | --- | --- |
| 2×2×2 | 8 | 608 | 23.15 | 2.551 | 4.165 | 4.224 | 4.293 | 4.227 |
| 3×3×2 | 10 | 608 | 23.21 | 2.551 | 4.168 | 4.231 | 4.303 | 4.234 |

A run is complete up to its top band's lowest level, measured from the valence top. VASP rounds the number of bands up to suit its processors, so two meshes can have unlike numbers. The finer mesh is the one used from here on. As a check, the static limit was also summed directly from the dipoles at the mesh's points, as ε = 1 + (8π e²/V) Σ w r²/ΔE, where r² is the squared dipole as a mean over x, y and z, with e² = 14.400 eV Å, V = 1696.09 Å³ and w each point's weight with its spins. That gives 4.220, against 4.234 from VASP. Up to 21 eV, where both runs are complete, this sum is 4.189 on the coarser mesh and 4.183 on the finer. The table shows how this sum and the oscillator strengths build up with the transitions' energy.

| Up to (eV) | ε₁(0) so far | Electrons' worth of strength |
| --- | --- | --- |
| 3 | 1.064 | 0.64 |
| 4 | 1.343 | 4.90 |
| 5 | 1.698 | 13.72 |
| 6 | 2.198 | 32.47 |
| 7 | 2.795 | 63.44 |
| 8 | 3.201 | 91.24 |
| 9 | 3.486 | 116.49 |
| 10 | 3.695 | 139.56 |
| 12 | 3.910 | 170.83 |
| 14 | 4.016 | 192.49 |
| 16 | 4.084 | 211.34 |
| 18 | 4.151 | 234.70 |
| 20 | 4.175 | 245.39 |
| 22 | 4.189 | 252.85 |
| 24 | 4.197 | 257.85 |
| 26 | 4.200 | 260.57 |
| 28 | 4.204 | 264.10 |
| 30 | 4.211 | 271.56 |
| all | 4.220 | 283.64 |

A complete set of bands would give about the cell's 292 electrons, so 8 are missing, all in transitions above 23.21 eV. One electron's strength at the energy ΔE adds (4π e² ħ²/mV)/ΔE² = 0.81 eV²/ΔE² to the static permittivity. So the permittivity here is too low, by at most 8 × 0.81/23.21² = 0.01, and by less as far as those transitions lie higher.

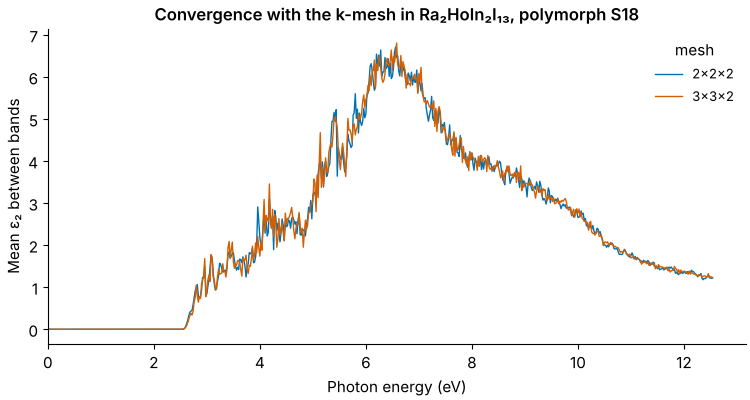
The mean ε₂ of transitions between bands on each k-mesh, as calculated, with no shift and no further smoothing.

#### The gap

The band edges were sought on the finer mesh and in a further run at the held density, at Γ and at the band edges' own points. These are VASP's levels in eV round the gap, where the edges and the least direct gap lie.

```
 k-point     1 :       0.0000    0.0000    0.0000
  band No.  band energies     occupation
    145       0.8919      2.00000
    146       0.9436      2.00000
    147       3.4951      0.00000
    148       3.6498      0.00000
```

So r²SCAN+rVV10 has the valence top at Γ and the conduction bottom at Γ, and its gap is 3.4951 − 0.9436 = 2.551 eV. The least direct gap is 2.551 eV, at Γ.

A semilocal functional tends to make gaps too narrow, so the levels were calculated again in the hybrid HSE06. A gap needs fewer k-points than a spectrum does. It was run at 500 eV on a 2×2×2 mesh, with the band edges' own points added at no weight where the mesh lacks them. r²SCAN was run first with the same settings and no rVV10, to give the starting orbitals and a gap to compare with.

```
 k-point     1 :       0.0000    0.0000    0.0000
  band No.  band energies     occupation
    145       0.8976      2.00000
    146       0.9496      2.00000
    147       3.5133      0.00000
    148       3.6687      0.00000
```

Its gap is 3.5133 − 0.9496 = 2.564 eV, and its least direct gap among these few points 2.564 eV. The hybrid then took these settings and cycles.

```
ENCUT = 500
NBANDS = 176
GGA = PE
LHFCALC = True
HFSCREEN = 0.20787
PRECFOCK = Fast
```

```
       N       E                     dE             d eps       ncg     rms          rms(c)
DAV:   1    -0.125037214401E+03   -0.12504E+03   -0.52457E+00  5264   0.149E+01    0.290E+00
DAV:   2    -0.125092780072E+03   -0.55566E-01   -0.43385E-01  5616   0.227E+00    0.209E+00
DAV:   3    -0.125091995011E+03    0.78506E-03   -0.44088E-02  5632   0.137E+00    0.159E+00
DAV:   4    -0.125089724621E+03    0.22704E-02   -0.82713E-03  3616   0.588E-01    0.121E+00
DAV:   5    -0.125088358815E+03    0.13658E-02   -0.34072E-03  3360   0.501E-01    0.902E-01
DAV:   6    -0.125087598793E+03    0.76002E-03   -0.88758E-04  2176   0.444E-01    0.681E-01
DAV:   7    -0.125087311119E+03    0.28767E-03   -0.21832E-03  2416   0.403E-01
   1 F= -.12508731E+03 E0= -.12508731E+03  d E =-.110361E-10
```

These are its levels at every point that was run.

```
 k-point     1 :       0.0000    0.0000    0.0000
  band No.  band energies     occupation
    145       0.5268      2.00000
    146       0.5744      2.00000
    147       3.6920      0.00000
    148       3.8649      0.00000
 k-point     2 :       0.5000    0.0000    0.0000
  band No.  band energies     occupation
    145       0.4823      2.00000
    146       0.5236      2.00000
    147       3.7888      0.00000
    148       3.9195      0.00000
 k-point     3 :       0.0000    0.5000    0.0000
  band No.  band energies     occupation
    145       0.4646      2.00000
    146       0.5440      2.00000
    147       3.8542      0.00000
    148       3.9596      0.00000
 k-point     4 :       0.5000    0.5000    0.0000
  band No.  band energies     occupation
    145       0.4873      2.00000
    146       0.5030      2.00000
    147       3.8738      0.00000
    148       3.9630      0.00000
 k-point     5 :       0.0000    0.0000    0.5000
  band No.  band energies     occupation
    145       0.4962      2.00000
    146       0.5628      2.00000
    147       3.7474      0.00000
    148       3.8866      0.00000
 k-point     6 :       0.5000    0.0000    0.5000
  band No.  band energies     occupation
    145       0.5102      2.00000
    146       0.5504      2.00000
    147       3.7997      0.00000
    148       3.9259      0.00000
 k-point     7 :       0.0000    0.5000    0.5000
  band No.  band energies     occupation
    145       0.5022      2.00000
    146       0.5289      2.00000
    147       3.8906      0.00000
    148       3.9595      0.00000
 k-point     8 :       0.5000    0.5000    0.5000
  band No.  band energies     occupation
    145       0.4868      2.00000
    146       0.5215      2.00000
    147       3.8913      0.00000
    148       3.9511      0.00000
```

The valence top lies at Γ and the conduction bottom at Γ, so the gap is 3.6920 − 0.5744 = 3.118 eV. Among these points the least direct gap is 3.118 eV, at Γ. At the same settings the hybrid thus changes the gap by +0.554 eV. Those settings, with no rVV10, a lower cutoff and fewer points, take the gap from r²SCAN+rVV10's 2.551 to 2.564 eV, which no error bar here covers. Against the gap of the spectrum's own bands, HSE06's lies 3.1176 − 2.5515 = 0.5661 eV higher. Moving all their empty levels up by that puts their least direct gap at 2.551 + 0.566 = 3.12 eV.

For an error bar both were run again on a 1×1×1 mesh. First r²SCAN, then HSE06:

```
 k-point     1 :       0.0000    0.0000    0.0000
  band No.  band energies     occupation
    145       0.8998      2.00000
    146       0.9528      2.00000
    147       3.5113      0.00000
    148       3.6715      0.00000
```

```
 k-point     1 :       0.0000    0.0000    0.0000
  band No.  band energies     occupation
    145       0.5248      2.00000
    146       0.5713      2.00000
    147       3.7010      0.00000
    148       3.8752      0.00000
```

Here the gaps are 3.5113 − 0.9528 = 2.558 eV and 3.7010 − 0.5713 = 3.130 eV, so the hybrid's change is +0.571 eV. HSE06's gaps on the two meshes differ by |3.1176 − 3.1297| = 0.0121 eV.

Heavy atoms' orbitals make up part of the band edges, so r²SCAN was also run with spinors and spin–orbit coupling, self-consistently on a 1×1×1 mesh with the band edges' own points added. Without the coupling it gave edges that are already printed above. These are the edges with it, where each level holds one electron.

```
 k-point     1 :       0.0000    0.0000    0.0000
  band No.  band energies     occupation
    289       1.0848      1.00000
    290       1.0848      1.00000
    291       1.2128      1.00000
    292       1.2129      1.00000
    293       3.5339      0.00000
    294       3.5339      0.00000
    295       3.6935      0.00000
    296       3.6935      0.00000
```

The gap goes from 3.5113 − 0.9528 = 2.558 eV to 3.5339 − 1.2129 = 2.321 eV, a change of -0.237 eV. Added to HSE06's gap, that gives 2.88 eV. The spectrum below leaves the coupling out.

#### Which transitions are allowed

A transition's oscillator strength along an axis is f = ΔE |r|² / (ħ²/2m), with r the dipole between its two states, read from VASP's file WAVEDER. It is added up over degenerate levels, for one spin. ħ²/2m is 3.810 eV Å². Here and below, physical constants are CODATA's. V1 is the highest filled band and C1 the lowest empty one. Here a transition counts as allowed if f reaches 0.05 along some axis, as forbidden if it stays under 0.001, and as weak in between. These are the lowest at the points of the further run, among those from at most the 11 highest filled bands to at most the 7 lowest empty ones, with r²SCAN+rVV10's own energies.

At Γ:

| ΔE (eV) | From | To | r² along x, y, z (Å²) | f along x | f along y | f along z | Kind |
| --- | --- | --- | --- | --- | --- | --- | --- |
| 2.551 | V1 (I p 95%) | C1 (In s 47% and I p 39%) | 0.4708, 0.0518, 0.0106 | 0.3153 | 0.0347 | 0.0071 | allowed |
| 2.603 | V2 (I p 96%) | C1 (In s 47% and I p 39%) | 0.1440, 0.4455, 0.1824 | 0.0984 | 0.3044 | 0.1246 | allowed |
| 2.647 | V3 (I p 96%) | C1 (In s 47% and I p 39%) | 0.0009, 0.1159, 0.0398 | 0.0006 | 0.0805 | 0.0277 | allowed |
| 2.706 | V1 (I p 95%) | C2 (In s 47% and I p 39%) | 0.3054, 0.0825, 0.0276 | 0.2169 | 0.0586 | 0.0196 | allowed |
| 2.723 | V4 (I p 95%) | C1 (In s 47% and I p 39%) | 0.1254, 0.1598, 0.0414 | 0.0896 | 0.1142 | 0.0296 | allowed |
| 2.735 | V5 (I p 95%) | C1 (In s 47% and I p 39%) | 0.0165, 0.0005, 0.2059 | 0.0118 | 0.0003 | 0.1478 | allowed |
| 2.758 | V2 (I p 96%) | C2 (In s 47% and I p 39%) | 0.0145, 0.1205, 0.0693 | 0.0105 | 0.0873 | 0.0502 | allowed |
| 2.802 | V3 (I p 96%) | C2 (In s 47% and I p 39%) | 0.0032, 0.1333, 0.0873 | 0.0024 | 0.0981 | 0.0642 | allowed |
| 2.819 | V6 (I p 94%) | C1 (In s 47% and I p 39%) | 0.0039, 0.0023, 0.0009 | 0.0029 | 0.0017 | 0.0006 | weak |
| 2.868 | V7 (I p 94%) | C1 (In s 47% and I p 39%) | 0.0005, 0.1155, 0.1842 | 0.0004 | 0.0869 | 0.1386 | allowed |
| 2.877 | V4 (I p 95%) | C2 (In s 47% and I p 39%) | 0.0585, 0.0112, 0.0004 | 0.0442 | 0.0085 | 0.0003 | weak |
| 2.890 | V5 (I p 95%) | C2 (In s 47% and I p 39%) | 0.0073, 0.0033, 0.0440 | 0.0056 | 0.0025 | 0.0334 | weak |

The lowest transition, at Γ, goes from I p 95% to In s 47% and I p 39%. It is allowed, with f = 0.315 along x.

#### The spectrum

These are rows of VASP's imaginary part, every 0.1 eV and then every 0.5, on the 3×3×2 mesh, from just under the gap, before any shift.

```
  frequency dependent IMAGINARY DIELECTRIC FUNCTION (independent particle, no local field effects) density-density
     E(ev)      X         Y         Z        XY        YZ        ZX
    2.300000    0.000000    0.000000    0.000000    0.000000    0.000000    0.000000
    2.400000    0.000000    0.000000    0.000000    0.000000    0.000000    0.000000
    2.500000    0.000000    0.000000    0.000000    0.000000    0.000000    0.000000
    2.600000    0.109687    0.017165    0.010390   -0.028534   -0.010228    0.007746
    2.700000    0.414176    0.470357    0.273118    0.115010   -0.302969   -0.121533
    2.800000    1.766152    0.893363    0.775123   -0.458232   -0.457597    0.237284
    2.900000    0.767027    1.036791    1.261434   -0.205001   -0.881805    0.125273
    3.000000    0.945646    0.888110    0.857177    0.030561   -0.236206   -0.081256
    3.100000    2.054104    1.459687    1.724765    0.644816   -0.273814   -0.119188
    3.200000    1.361241    1.202794    1.064455   -0.206414    0.258065   -0.069089
    3.300000    1.015479    1.518135    2.259451    0.140974    0.317583   -0.030663
    3.400000    1.530427    2.226362    2.071932   -0.136705    0.266026    0.242733
    3.500000    1.081668    1.632074    1.700769    0.105297    0.239444    0.014881
    3.600000    1.264296    1.750932    1.697061    0.046574    0.461194   -0.150511
    3.700000    1.150090    2.056609    1.256755    0.182691    0.430081   -0.220003
    3.800000    1.122297    2.176935    1.509971    0.018693    0.634671    0.105083
    3.900000    1.387767    1.866252    1.767103   -0.074600    0.050634   -0.045663
    4.000000    1.387863    1.790779    1.639829    0.259271    0.044191    0.058766
    4.100000    1.931342    1.715773    2.877876    0.487781    0.052030    0.058917
    4.200000    2.013075    2.219914    2.540273    0.696794   -0.511010    0.052752
    4.300000    2.136508    2.300230    2.763541    0.906054   -0.161112   -0.386612
    4.400000    2.182531    2.189625    2.517495    0.458646   -0.315853   -0.513786
    4.500000    2.428208    2.340760    2.280950    0.341618    0.009930   -0.187063
    4.600000    2.384390    2.755332    2.609869    0.716742    0.123542   -0.321259
    4.700000    2.042588    2.348829    3.033856    0.254241   -0.123221   -0.394480
    4.800000    2.134265    2.445637    2.777192   -0.056638    0.089074   -0.270982
    4.900000    2.106722    2.323846    3.004096    0.002262    0.019662   -0.091415
    5.000000    2.460841    3.040706    3.458827    0.512181    0.231270    0.046949
    5.100000    2.547411    2.787096    3.584555    0.003829    0.206586   -0.073998
    5.200000    3.104594    2.870300    3.658926    0.294775    0.235191    0.381486
    5.300000    4.053777    4.471524    4.603246   -0.353450    0.393874    0.696163
    5.400000    4.761551    4.487462    6.249423    0.492331   -0.235359    0.369709
    5.500000    4.011413    4.183549    4.500577   -0.177170   -0.334492    0.490199
    5.600000    3.911074    4.296849    3.770319   -0.257639    0.282039    0.080439
    5.700000    4.981807    4.919582    4.637595   -0.295550   -0.086802    0.259593
    5.800000    5.193352    4.123065    4.441832   -0.302146    0.033846    0.208704
    5.900000    4.949121    5.262461    5.096271   -0.605287   -0.115672    0.274741
    6.000000    5.822924    5.873030    5.268590   -0.025176   -0.009811    0.330117
    6.100000    5.633996    5.610442    5.846422    0.073730   -0.428614    0.251697
    6.200000    6.767097    6.200198    7.092173    0.292017   -0.106707    0.178720
    6.300000    5.553782    5.742574    6.011514   -0.107056   -0.194776    0.130362
    6.400000    5.630809    6.969596    6.419864    0.358755    0.655106   -0.188349
    6.500000    6.294690    6.242968    6.026173    0.163213   -0.226362   -0.019099
    6.600000    6.681111    5.807216    6.033246   -0.179417   -0.400646    0.096916
    6.700000    6.177080    7.052392    6.662881   -0.344533   -0.489645   -0.167733
    6.800000    6.056865    5.793161    5.468526    0.207853   -0.147184   -0.401901
    6.900000    6.245026    6.146757    5.400576   -0.270506   -0.004587    0.353919
    7.000000    6.114208    6.579760    5.723515   -0.417522    0.315403   -0.374702
    7.100000    5.398457    5.246868    5.386914   -0.155384   -0.224411   -0.188022
    7.200000    5.221187    5.148490    5.447957    0.171959   -0.166432    0.172845
    7.300000    4.463299    4.687145    4.684299    0.121650   -0.433594   -0.166852
    7.400000    5.182077    5.247037    5.499190    0.203594    0.010317   -0.061802
    7.500000    4.387358    4.361066    4.750861    0.313822   -0.068363   -0.136373
    7.600000    4.465222    4.375116    4.604389    0.106357   -0.121030    0.203435
    7.700000    4.692566    4.716827    4.952266    0.087341   -0.284644   -0.063182
    7.800000    4.717111    4.752468    4.733350   -0.029743   -0.069877   -0.018569
    7.900000    3.678654    3.925008    3.873647    0.054028   -0.082297   -0.027563
    8.000000    4.345607    4.044595    4.309575    0.041129   -0.343981   -0.233742
    8.100000    3.535930    3.955359    3.534579    0.202099   -0.066879    0.061627
    8.200000    4.106320    3.962365    3.931577    0.374212    0.274663   -0.082319
    8.300000    4.112378    4.158156    4.246343   -0.098132    0.244059   -0.133452
    8.400000    3.675533    3.668183    3.903397    0.015014   -0.054770   -0.013164
    8.500000    3.944428    3.933734    3.724136    0.384114    0.194340    0.289685
    8.600000    3.357889    3.452594    3.566091   -0.091413   -0.014834    0.048269
    8.700000    4.087837    4.136849    4.091910   -0.054777   -0.138514   -0.124791
    8.800000    3.505474    3.685317    3.943315   -0.176380   -0.045548   -0.072192
    8.900000    3.565553    3.538601    3.299801   -0.150317    0.011675   -0.135436
    9.000000    3.545905    3.685139    3.574928   -0.312839    0.293176   -0.218159
    9.100000    3.766871    3.381809    3.471057   -0.129206    0.026854   -0.030358
    9.200000    3.073306    3.226558    3.035225    0.080116    0.088985    0.149879
    9.300000    3.410100    3.448073    3.369965    0.011516    0.105037    0.061363
    9.400000    2.885089    3.110374    2.869416   -0.159887    0.146285    0.132921
    9.500000    2.997199    3.084895    3.525938   -0.150056   -0.175251   -0.130207
    9.600000    3.174330    2.841140    2.954824   -0.113084   -0.272099    0.048915
    9.700000    3.277211    2.836284    2.936234   -0.027939    0.070452    0.100292
    9.800000    2.867010    3.029989    2.759610   -0.177144   -0.085128   -0.023065
    9.900000    2.961201    2.688993    2.831470   -0.168935   -0.066080    0.076957
   10.000000    2.924798    2.580450    2.674601   -0.122070   -0.151925    0.147051
   10.100000    2.766269    2.514707    2.591490    0.036195    0.009607    0.070897
   10.200000    2.304393    2.350592    2.226250   -0.099146    0.059961    0.105007
   10.300000    2.478863    2.277822    2.262289   -0.030970   -0.124391    0.029882
   10.400000    2.228926    2.269212    2.156055   -0.018338    0.011667   -0.041692
   10.500000    2.155929    1.855659    2.015587   -0.037629   -0.026266    0.049908
   10.600000    2.002109    1.858234    2.057369    0.011830    0.172393   -0.081414
   10.700000    2.061675    1.944029    1.869101   -0.089612    0.091387    0.039217
   10.800000    1.928221    1.804458    1.799981   -0.095776    0.023411   -0.002281
   10.900000    1.926465    1.802966    1.783713   -0.090517    0.028805   -0.015575
   11.000000    1.835861    1.645542    1.639007   -0.034455    0.037782    0.074026
   11.100000    1.770761    1.617698    1.647235    0.039020    0.035404    0.028886
   11.200000    1.519427    1.493273    1.574328   -0.085845    0.029321   -0.003386
   11.300000    1.548279    1.445047    1.573033   -0.021489   -0.001805    0.089356
   11.400000    1.564008    1.468740    1.711480   -0.079179    0.062698    0.115651
   11.500000    1.476671    1.446290    1.438585   -0.082220    0.025933    0.083155
   11.600000    1.532862    1.430323    1.519565   -0.037220    0.026721    0.012014
   11.700000    1.362236    1.291789    1.368203   -0.064962    0.038721    0.051263
   11.800000    1.500474    1.341515    1.389219   -0.043213    0.048398    0.012310
   11.900000    1.536797    1.397498    1.423727   -0.063429    0.038121   -0.003672
   12.000000    1.342279    1.415907    1.361170   -0.083862    0.060241    0.031692
   12.100000    1.432291    1.408891    1.336154    0.038224    0.069829    0.146287
   12.200000    1.303460    1.343176    1.326967   -0.078853    0.090830   -0.027234
   12.300000    1.292971    1.358371    1.229948   -0.021782    0.036282   -0.053322
   12.400000    1.305972    1.251221    1.269128   -0.078968    0.036190    0.021755
   12.500000    1.311227    1.301844    1.277185   -0.036711   -0.027107    0.093288
   13.000000    1.038970    1.142240    1.037039    0.021957    0.027036   -0.016761
   13.500000    0.895283    0.904808    0.850867   -0.000503   -0.015837   -0.011990
   14.000000    0.778176    0.767543    0.783098   -0.027949    0.020662   -0.028471
   14.500000    0.787288    0.763931    0.768634    0.022150   -0.060574   -0.025544
   15.000000    0.643100    0.577355    0.567697   -0.010215    0.024088    0.011940
   15.500000    0.725334    0.982887    0.949295   -0.138180    0.326876   -0.093681
   16.000000    1.290451    1.297620    0.987384   -0.011111    0.064269   -0.025198
   16.500000    1.379454    1.346057    1.076195   -0.114125   -0.025030    0.039884
   17.000000    1.029824    1.023713    0.944355    0.000153   -0.064689   -0.059531
   17.500000    0.627346    0.651424    0.680027    0.030478    0.039306    0.021675
   18.000000    0.429049    0.471199    0.460966    0.013378   -0.004457    0.012739
   18.500000    0.366608    0.378071    0.426922    0.009495    0.030243    0.017941
   19.000000    0.336691    0.331204    0.317826   -0.012012    0.002697    0.020641
   19.500000    0.291714    0.311907    0.318697    0.004358    0.011473    0.008867
   20.000000    0.315647    0.273897    0.297281   -0.005619   -0.011045   -0.006466
   20.500000    0.285841    0.279619    0.296939   -0.008699   -0.004456    0.014633
   21.000000    0.221066    0.220878    0.220501   -0.003606   -0.001098   -0.003540
   21.500000    0.199847    0.190991    0.180801   -0.003549    0.003785   -0.000136
   22.000000    0.199643    0.175329    0.172961   -0.003548   -0.000652   -0.000146
   22.500000    0.175886    0.168484    0.170358   -0.000244    0.004183   -0.008244
   23.000000    0.139767    0.149342    0.146708    0.005799    0.002624   -0.002051
```

Every transition under 30 eV was moved up by the 0.566 eV that brings the gap to HSE06's, with its dipole kept, and ε₁ was found again. That takes the mean static permittivity from 4.23 to 3.97, with principal values from 3.87 to 4.03.

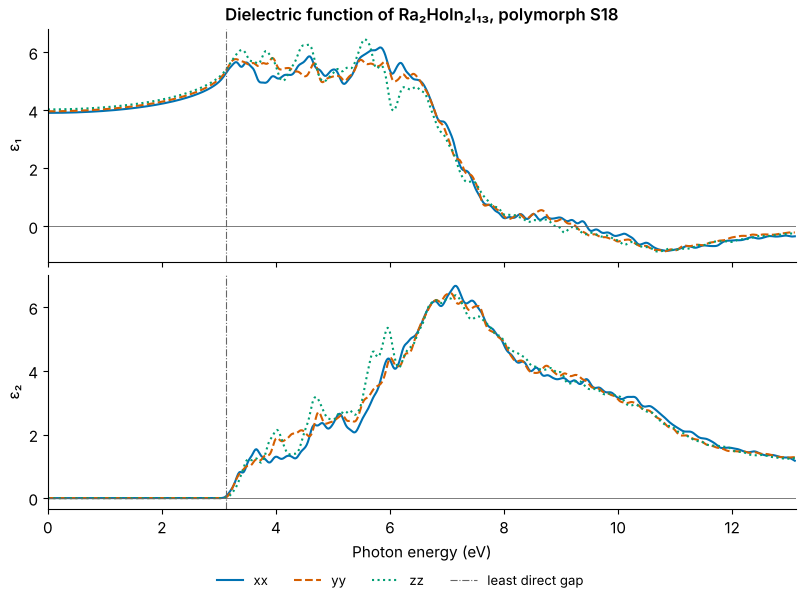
The real (top) and imaginary (bottom) diagonal parts of the dielectric tensor from independent transitions in r²SCAN+rVV10, moved up by 0.57 eV to HSE06's gap, smoothed by 0.05 eV.

The table gives the tensor that results, in the axes above, each value as a mean over 0.02 eV. The complex index is n + ik = √ε, the absorption coefficient is α = 4πk/λ, and the reflectance face on is |(√ε − 1)/(√ε + 1)|². In the table n, k and α are those of the mean of the tensor's diagonal, and R is the mean over its three principal polarisations.

| Energy (eV) | ε₁ xx | ε₁ yy | ε₁ zz | ε₁ xy | ε₁ xz | ε₁ yz | ε₂ xx | ε₂ yy | ε₂ zz | ε₂ xy | ε₂ xz | ε₂ yz | n | k | α (1/µm) | R (%) |
| --- | --- | --- | --- | --- | --- | --- | --- | --- | --- | --- | --- | --- | --- | --- | --- | --- |
| 0.0 | 3.91 | 3.97 | 4.03 | 0.06 | -0.01 | -0.01 | 0.00 | 0.00 | 0.00 | 0.00 | 0.00 | 0.00 | 1.992 | 0.000 | 0.00 | 11.0 |
| 0.5 | 3.93 | 3.98 | 4.05 | 0.06 | -0.01 | -0.01 | 0.00 | 0.00 | 0.00 | 0.00 | 0.00 | 0.00 | 1.997 | 0.000 | 0.00 | 11.1 |
| 1.0 | 3.98 | 4.04 | 4.10 | 0.06 | -0.01 | -0.01 | 0.00 | 0.00 | 0.00 | 0.00 | 0.00 | 0.00 | 2.010 | 0.000 | 0.00 | 11.3 |
| 1.5 | 4.07 | 4.14 | 4.21 | 0.07 | -0.01 | -0.01 | 0.00 | 0.00 | 0.00 | 0.00 | 0.00 | 0.00 | 2.034 | 0.000 | 0.00 | 11.6 |
| 2.0 | 4.23 | 4.30 | 4.37 | 0.07 | -0.01 | -0.01 | 0.00 | 0.00 | 0.00 | 0.00 | 0.00 | 0.00 | 2.073 | 0.000 | 0.00 | 12.2 |
| 2.2 | 4.31 | 4.38 | 4.46 | 0.07 | -0.01 | -0.02 | 0.00 | 0.00 | 0.00 | 0.00 | 0.00 | 0.00 | 2.094 | 0.000 | 0.00 | 12.5 |
| 2.3 | 4.36 | 4.43 | 4.51 | 0.08 | -0.01 | -0.02 | 0.00 | 0.00 | 0.00 | 0.00 | 0.00 | 0.00 | 2.106 | 0.000 | 0.00 | 12.7 |
| 2.4 | 4.41 | 4.49 | 4.57 | 0.08 | -0.01 | -0.02 | 0.00 | 0.00 | 0.00 | 0.00 | 0.00 | 0.00 | 2.119 | 0.000 | 0.00 | 12.9 |
| 2.5 | 4.47 | 4.55 | 4.63 | 0.08 | -0.01 | -0.03 | 0.00 | 0.00 | 0.00 | 0.00 | 0.00 | 0.00 | 2.134 | 0.000 | 0.00 | 13.1 |
| 2.6 | 4.54 | 4.62 | 4.71 | 0.08 | -0.01 | -0.03 | 0.00 | 0.00 | 0.00 | 0.00 | 0.00 | 0.00 | 2.150 | 0.000 | 0.00 | 13.3 |
| 2.7 | 4.62 | 4.71 | 4.79 | 0.08 | -0.01 | -0.04 | 0.00 | 0.00 | 0.00 | 0.00 | 0.00 | 0.00 | 2.169 | 0.000 | 0.00 | 13.6 |
| 2.8 | 4.71 | 4.80 | 4.88 | 0.08 | -0.01 | -0.05 | 0.00 | 0.00 | 0.00 | 0.00 | 0.00 | 0.00 | 2.191 | 0.000 | 0.00 | 13.9 |
| 2.9 | 4.82 | 4.92 | 5.00 | 0.08 | -0.01 | -0.06 | 0.00 | 0.00 | 0.00 | 0.00 | 0.00 | 0.00 | 2.216 | 0.000 | 0.00 | 14.3 |
| 3.0 | 4.97 | 5.06 | 5.13 | 0.08 | -0.01 | -0.08 | 0.00 | 0.00 | 0.00 | 0.00 | 0.00 | 0.00 | 2.248 | 0.000 | 0.00 | 14.8 |
| 3.1 | 5.19 | 5.26 | 5.32 | 0.08 | 0.00 | -0.13 | 0.00 | 0.00 | 0.00 | 0.00 | 0.00 | 0.00 | 2.293 | 0.000 | 0.00 | 15.4 |
| 3.2 | 5.50 | 5.68 | 5.65 | 0.12 | -0.04 | -0.29 | 0.25 | 0.10 | 0.06 | -0.03 | -0.01 | -0.07 | 2.369 | 0.029 | 0.93 | 16.5 |
| 3.3 | 5.80 | 5.84 | 5.90 | -0.15 | 0.17 | -0.21 | 0.40 | 0.52 | 0.26 | 0.01 | -0.03 | -0.30 | 2.419 | 0.081 | 2.71 | 17.3 |
| 3.4 | 5.15 | 5.63 | 6.07 | 0.25 | 0.05 | -0.08 | 0.65 | 0.74 | 0.68 | -0.17 | 0.12 | -0.27 | 2.375 | 0.146 | 5.03 | 16.7 |
| 3.5 | 5.92 | 5.58 | 5.95 | 0.27 | -0.09 | 0.41 | 1.35 | 1.07 | 1.28 | -0.39 | 0.00 | -0.50 | 2.425 | 0.254 | 9.01 | 17.9 |
| 3.6 | 5.55 | 5.74 | 5.76 | 0.65 | 0.01 | 0.49 | 1.41 | 1.13 | 1.23 | 0.09 | 0.11 | -0.32 | 2.398 | 0.262 | 9.55 | 17.4 |
| 3.7 | 4.73 | 5.33 | 5.39 | -0.21 | -0.06 | 0.62 | 1.30 | 1.11 | 1.17 | 0.09 | 0.09 | 0.01 | 2.284 | 0.261 | 9.79 | 15.8 |
| 3.8 | 4.92 | 5.56 | 6.04 | 0.22 | -0.03 | 0.47 | 1.39 | 1.52 | 1.12 | -0.08 | 0.05 | 0.28 | 2.364 | 0.284 | 10.95 | 17.0 |
| 3.9 | 5.10 | 5.65 | 5.62 | 0.14 | -0.04 | 0.31 | 1.06 | 1.17 | 1.91 | 0.07 | -0.04 | 0.21 | 2.354 | 0.293 | 11.59 | 16.9 |
| 4.0 | 4.99 | 5.48 | 5.56 | 0.42 | -0.10 | 0.38 | 1.29 | 2.02 | 2.13 | 0.12 | 0.08 | 0.61 | 2.344 | 0.387 | 15.69 | 17.2 |
| 4.1 | 5.18 | 5.44 | 4.99 | 0.14 | -0.36 | -0.06 | 1.17 | 1.62 | 1.77 | 0.15 | 0.05 | 0.23 | 2.304 | 0.329 | 13.67 | 16.4 |
| 4.2 | 5.16 | 5.31 | 5.03 | 0.28 | -0.04 | -0.09 | 1.44 | 1.83 | 1.17 | 0.09 | -0.34 | 0.08 | 2.296 | 0.322 | 13.69 | 16.3 |
| 4.3 | 5.18 | 5.24 | 5.48 | 0.02 | 0.00 | -0.07 | 1.47 | 2.24 | 1.49 | 0.00 | 0.04 | 0.67 | 2.332 | 0.371 | 16.17 | 17.2 |
| 4.4 | 5.71 | 5.51 | 6.07 | 0.27 | -0.14 | -0.26 | 1.44 | 2.04 | 1.37 | -0.08 | 0.05 | 0.49 | 2.424 | 0.334 | 14.88 | 18.2 |
| 4.5 | 5.70 | 5.16 | 6.29 | 0.66 | -0.09 | -0.25 | 1.48 | 2.11 | 2.08 | -0.09 | -0.17 | 0.50 | 2.422 | 0.390 | 17.80 | 18.4 |
| 4.6 | 6.10 | 5.38 | 6.55 | 0.69 | -0.45 | -0.69 | 1.75 | 1.71 | 2.35 | 0.25 | 0.02 | 0.13 | 2.482 | 0.390 | 18.18 | 19.0 |
| 4.7 | 5.28 | 5.81 | 5.52 | 0.58 | -0.13 | -0.81 | 2.25 | 2.50 | 3.16 | 0.50 | 0.03 | -0.13 | 2.416 | 0.545 | 25.98 | 19.2 |
| 4.8 | 5.40 | 4.82 | 5.04 | 0.08 | -0.09 | 0.21 | 2.68 | 2.47 | 2.99 | 1.03 | -0.47 | -0.80 | 2.329 | 0.582 | 28.32 | 18.7 |
| 4.9 | 5.31 | 5.34 | 5.13 | -0.06 | -0.07 | -0.05 | 1.87 | 2.15 | 2.25 | 0.71 | 0.01 | -0.08 | 2.336 | 0.447 | 22.20 | 17.7 |
| 5.0 | 5.30 | 5.11 | 5.04 | -0.33 | 0.20 | 0.26 | 2.38 | 2.33 | 2.38 | 0.45 | -0.34 | -0.34 | 2.325 | 0.508 | 25.74 | 18.0 |
| 5.1 | 5.24 | 5.07 | 5.64 | -0.11 | 0.12 | 0.23 | 2.84 | 2.42 | 2.64 | 0.34 | -0.38 | 0.10 | 2.371 | 0.555 | 28.71 | 18.8 |
| 5.2 | 4.67 | 4.59 | 5.27 | -0.61 | 0.11 | 0.15 | 2.23 | 2.66 | 2.43 | 0.35 | -0.32 | 0.10 | 2.266 | 0.539 | 28.40 | 17.5 |
| 5.3 | 5.19 | 5.33 | 5.31 | -0.49 | 0.12 | 0.39 | 2.35 | 2.70 | 3.02 | 0.11 | -0.16 | 0.34 | 2.367 | 0.568 | 30.53 | 18.8 |
| 5.4 | 5.64 | 5.62 | 5.87 | -0.17 | 0.36 | 0.05 | 1.96 | 2.25 | 2.41 | 0.16 | -0.15 | -0.05 | 2.432 | 0.453 | 24.81 | 18.8 |
| 5.5 | 5.82 | 5.91 | 6.27 | -0.04 | 0.30 | 0.34 | 2.53 | 3.13 | 2.66 | 0.12 | -0.22 | -0.18 | 2.512 | 0.552 | 30.78 | 20.6 |
| 5.6 | 5.84 | 5.40 | 6.04 | -0.22 | 0.35 | 0.07 | 2.90 | 3.25 | 4.35 | 0.06 | 0.21 | 0.79 | 2.500 | 0.700 | 39.76 | 21.5 |
| 5.7 | 6.12 | 5.60 | 5.73 | -0.03 | 0.42 | -0.04 | 3.51 | 3.98 | 5.88 | -0.02 | -0.18 | 0.84 | 2.563 | 0.869 | 50.21 | 23.9 |
| 5.8 | 6.20 | 5.36 | 5.76 | -0.38 | 0.45 | -0.34 | 3.48 | 4.00 | 4.36 | 0.66 | 0.20 | 0.32 | 2.527 | 0.781 | 45.92 | 22.7 |
| 5.9 | 5.97 | 5.45 | 5.66 | -0.08 | 0.20 | -0.40 | 4.31 | 3.75 | 5.13 | -0.04 | 0.41 | 0.20 | 2.538 | 0.866 | 51.78 | 23.5 |
| 6.0 | 5.28 | 5.38 | 3.93 | -0.31 | -0.26 | -0.34 | 4.53 | 4.89 | 5.50 | 0.73 | -0.01 | -0.21 | 2.431 | 1.023 | 62.20 | 24.4 |
| 6.1 | 5.77 | 5.23 | 4.18 | -0.65 | -0.13 | 0.25 | 3.87 | 4.03 | 4.24 | -0.28 | 0.34 | 0.03 | 2.402 | 0.842 | 52.08 | 21.9 |
| 6.2 | 6.19 | 5.38 | 5.30 | -0.38 | 0.05 | 0.03 | 4.49 | 3.69 | 3.95 | -0.29 | 0.08 | 0.27 | 2.505 | 0.807 | 50.70 | 22.5 |
| 6.3 | 5.33 | 4.76 | 4.99 | 0.21 | 0.20 | -0.05 | 4.53 | 4.65 | 4.37 | -0.20 | 0.13 | 0.64 | 2.427 | 0.931 | 59.43 | 23.1 |
| 6.4 | 4.95 | 5.56 | 4.85 | 0.03 | 0.13 | -0.31 | 4.96 | 4.78 | 4.65 | 0.13 | 0.39 | -0.02 | 2.464 | 0.973 | 63.14 | 23.9 |
| 6.5 | 5.11 | 5.19 | 4.94 | 0.28 | 0.00 | -0.36 | 5.47 | 5.17 | 5.37 | -0.07 | -0.01 | 0.27 | 2.495 | 1.070 | 70.47 | 25.4 |
| 6.6 | 4.87 | 4.62 | 4.90 | 0.18 | 0.09 | -0.39 | 5.89 | 5.69 | 5.58 | 0.01 | 0.25 | -0.10 | 2.476 | 1.155 | 77.25 | 26.2 |
| 6.7 | 4.54 | 4.49 | 4.10 | 0.10 | -0.33 | -0.21 | 6.17 | 6.14 | 6.15 | 0.37 | -0.04 | -0.44 | 2.442 | 1.259 | 85.52 | 27.3 |
| 6.8 | 4.06 | 4.03 | 3.62 | -0.16 | -0.37 | 0.08 | 6.35 | 6.54 | 6.11 | 0.39 | 0.17 | -0.13 | 2.382 | 1.330 | 91.66 | 27.9 |
| 6.9 | 3.73 | 3.63 | 3.22 | -0.23 | -0.08 | 0.06 | 5.85 | 6.00 | 5.86 | -0.29 | 0.25 | -0.24 | 2.281 | 1.295 | 90.55 | 26.6 |
| 7.0 | 3.63 | 2.87 | 3.03 | -0.06 | 0.17 | -0.37 | 6.32 | 6.30 | 6.18 | 0.02 | 0.23 | 0.01 | 2.258 | 1.388 | 98.44 | 28.0 |
| 7.1 | 3.17 | 2.33 | 2.86 | -0.16 | -0.22 | -0.24 | 6.38 | 6.66 | 6.12 | 0.11 | 0.24 | -0.18 | 2.209 | 1.446 | 104.05 | 28.7 |
| 7.2 | 2.41 | 2.44 | 1.94 | -0.29 | -0.15 | 0.05 | 6.46 | 5.90 | 6.37 | 0.11 | 0.31 | -0.28 | 2.111 | 1.479 | 107.97 | 28.8 |
| 7.3 | 1.90 | 1.66 | 1.45 | 0.05 | -0.31 | 0.04 | 6.07 | 6.30 | 6.18 | -0.06 | -0.18 | -0.46 | 2.009 | 1.539 | 113.84 | 29.6 |
| 7.4 | 1.90 | 1.87 | 1.51 | -0.33 | -0.12 | 0.00 | 6.12 | 5.58 | 5.71 | 0.13 | -0.27 | -0.27 | 1.978 | 1.467 | 110.06 | 28.2 |
| 7.5 | 1.20 | 1.44 | 1.56 | -0.15 | -0.35 | 0.04 | 6.17 | 5.88 | 5.86 | -0.48 | -0.33 | 0.21 | 1.941 | 1.538 | 116.94 | 29.5 |
| 7.6 | 0.94 | 0.84 | 1.15 | 0.38 | -0.06 | -0.25 | 6.09 | 6.32 | 5.96 | -0.21 | -0.61 | 0.32 | 1.894 | 1.617 | 124.52 | 31.0 |
| 7.7 | 0.79 | 0.83 | 0.93 | 0.26 | 0.25 | -0.29 | 5.35 | 5.27 | 5.53 | 0.17 | -0.25 | -0.37 | 1.774 | 1.517 | 118.38 | 29.1 |
| 7.8 | 0.76 | 0.83 | 0.59 | 0.22 | 0.03 | -0.25 | 5.39 | 5.10 | 5.44 | 0.21 | -0.09 | -0.23 | 1.745 | 1.522 | 120.30 | 29.2 |
| 7.9 | 0.59 | 0.57 | 0.62 | 0.18 | 0.27 | 0.19 | 4.76 | 4.86 | 4.99 | 0.09 | 0.06 | -0.36 | 1.657 | 1.469 | 117.59 | 28.1 |
| 8.0 | 0.20 | 0.37 | 0.23 | 0.02 | 0.04 | -0.02 | 4.62 | 4.82 | 4.76 | 0.15 | 0.10 | -0.26 | 1.583 | 1.496 | 121.30 | 28.9 |
| 8.1 | 0.42 | 0.32 | 0.39 | -0.06 | 0.13 | -0.03 | 4.44 | 4.40 | 4.64 | 0.35 | 0.02 | -0.33 | 1.563 | 1.438 | 118.02 | 27.6 |
| 8.2 | 0.34 | 0.43 | 0.52 | -0.18 | -0.09 | 0.11 | 4.14 | 3.96 | 4.43 | 0.04 | 0.05 | -0.36 | 1.521 | 1.373 | 114.12 | 26.1 |
| 8.3 | 0.51 | 0.43 | 0.29 | -0.13 | 0.00 | 0.23 | 4.10 | 4.31 | 4.39 | 0.16 | 0.02 | -0.18 | 1.532 | 1.392 | 117.10 | 26.6 |
| 8.4 | 0.21 | 0.17 | 0.25 | 0.00 | -0.14 | 0.10 | 4.17 | 3.98 | 4.53 | 0.18 | -0.15 | -0.26 | 1.490 | 1.419 | 120.81 | 27.4 |
| 8.5 | 0.54 | 0.39 | 0.27 | -0.13 | -0.04 | 0.09 | 3.83 | 3.75 | 4.04 | 0.05 | -0.04 | -0.06 | 1.465 | 1.322 | 113.87 | 25.1 |
| 8.6 | 0.14 | 0.51 | 0.14 | 0.04 | 0.02 | 0.27 | 4.12 | 3.86 | 4.17 | 0.32 | -0.25 | -0.07 | 1.470 | 1.377 | 120.06 | 26.5 |
| 8.7 | 0.30 | 0.66 | 0.24 | -0.11 | -0.01 | 0.35 | 3.65 | 4.06 | 4.12 | 0.25 | -0.06 | -0.05 | 1.477 | 1.335 | 117.72 | 25.4 |
| 8.8 | 0.21 | 0.20 | 0.33 | -0.31 | 0.18 | 0.01 | 3.83 | 4.23 | 4.14 | 0.23 | -0.08 | 0.22 | 1.469 | 1.384 | 123.41 | 26.6 |
| 8.9 | 0.21 | 0.14 | -0.05 | -0.24 | 0.06 | -0.10 | 3.70 | 3.91 | 3.89 | 0.01 | -0.06 | 0.29 | 1.402 | 1.366 | 123.26 | 26.6 |
| 9.0 | 0.24 | 0.40 | -0.10 | -0.07 | 0.15 | 0.02 | 3.75 | 3.68 | 4.09 | 0.01 | -0.08 | -0.03 | 1.419 | 1.354 | 123.47 | 26.1 |
| 9.1 | 0.07 | 0.06 | -0.17 | -0.40 | -0.07 | -0.09 | 3.69 | 3.92 | 3.34 | 0.02 | -0.11 | -0.01 | 1.348 | 1.354 | 124.84 | 26.8 |
| 9.2 | 0.37 | 0.19 | 0.01 | -0.15 | -0.02 | 0.02 | 3.68 | 3.89 | 3.55 | 0.16 | -0.03 | 0.04 | 1.396 | 1.326 | 123.67 | 25.6 |
| 9.3 | 0.03 | -0.11 | -0.12 | -0.30 | 0.13 | 0.10 | 3.50 | 3.88 | 3.60 | -0.12 | -0.16 | -0.04 | 1.341 | 1.365 | 128.66 | 27.0 |
| 9.4 | 0.30 | -0.17 | -0.45 | -0.09 | 0.06 | 0.16 | 3.67 | 3.51 | 3.51 | 0.03 | 0.00 | 0.05 | 1.315 | 1.355 | 129.11 | 27.1 |
| 9.5 | -0.32 | -0.52 | -0.29 | -0.09 | 0.12 | 0.14 | 3.66 | 3.41 | 3.35 | -0.11 | 0.03 | 0.04 | 1.249 | 1.390 | 133.88 | 28.6 |
| 9.6 | -0.10 | -0.19 | -0.32 | -0.02 | 0.06 | -0.10 | 3.43 | 3.51 | 3.44 | -0.05 | -0.05 | 0.02 | 1.278 | 1.355 | 131.82 | 27.2 |
| 9.7 | -0.23 | -0.42 | -0.43 | -0.08 | 0.14 | 0.00 | 3.48 | 3.42 | 3.41 | 0.00 | 0.07 | -0.02 | 1.244 | 1.381 | 135.77 | 28.4 |
| 9.8 | -0.14 | -0.29 | -0.21 | -0.23 | 0.03 | -0.05 | 3.35 | 3.37 | 3.39 | 0.01 | 0.16 | -0.19 | 1.258 | 1.340 | 133.15 | 27.1 |
| 9.9 | -0.28 | -0.36 | -0.33 | -0.23 | 0.11 | 0.02 | 3.41 | 3.09 | 3.37 | -0.09 | 0.10 | 0.09 | 1.221 | 1.348 | 135.21 | 27.7 |
| 10.0 | -0.22 | -0.64 | -0.36 | -0.17 | -0.09 | -0.08 | 3.22 | 3.10 | 3.17 | -0.16 | 0.09 | 0.01 | 1.179 | 1.341 | 135.93 | 28.1 |
| 10.1 | -0.14 | -0.47 | -0.80 | -0.08 | 0.04 | 0.04 | 3.17 | 3.09 | 3.05 | -0.22 | 0.10 | -0.09 | 1.155 | 1.343 | 137.50 | 28.5 |
| 10.2 | -0.43 | -0.36 | -0.59 | -0.10 | -0.01 | 0.19 | 3.21 | 2.95 | 2.89 | -0.04 | -0.03 | -0.01 | 1.138 | 1.324 | 136.89 | 28.1 |
| 10.3 | -0.49 | -0.55 | -0.52 | -0.05 | -0.01 | -0.06 | 3.17 | 2.96 | 3.07 | -0.16 | 0.08 | -0.01 | 1.138 | 1.347 | 140.61 | 28.7 |
| 10.4 | -0.57 | -0.70 | -0.68 | -0.09 | 0.03 | 0.03 | 2.87 | 2.86 | 2.79 | -0.15 | 0.01 | 0.02 | 1.063 | 1.335 | 140.77 | 29.7 |
| 10.5 | -0.54 | -0.64 | -0.77 | 0.03 | 0.03 | 0.06 | 2.76 | 2.74 | 2.66 | -0.06 | 0.00 | -0.05 | 1.037 | 1.313 | 139.73 | 29.4 |
| 10.6 | -0.75 | -0.82 | -0.77 | 0.08 | -0.03 | 0.02 | 2.81 | 2.66 | 2.71 | -0.07 | 0.02 | -0.05 | 1.015 | 1.344 | 144.43 | 30.8 |
| 10.7 | -0.80 | -0.80 | -0.84 | -0.04 | 0.02 | 0.04 | 2.74 | 2.50 | 2.50 | -0.06 | 0.03 | 0.02 | 0.973 | 1.325 | 143.72 | 31.1 |
| 10.8 | -0.79 | -0.90 | -0.89 | -0.05 | -0.06 | 0.03 | 2.73 | 2.48 | 2.46 | -0.05 | 0.05 | -0.05 | 0.958 | 1.333 | 145.97 | 31.8 |
| 10.9 | -0.80 | -0.79 | -0.64 | -0.01 | -0.01 | 0.13 | 2.40 | 2.18 | 2.29 | -0.04 | 0.03 | -0.08 | 0.912 | 1.255 | 138.67 | 30.2 |
| 11.0 | -0.77 | -0.89 | -0.82 | -0.01 | 0.02 | 0.13 | 2.30 | 2.23 | 2.17 | -0.05 | 0.07 | 0.01 | 0.882 | 1.268 | 141.36 | 31.5 |
| 11.1 | -0.79 | -0.67 | -0.73 | 0.00 | -0.07 | 0.08 | 2.19 | 1.96 | 2.04 | 0.01 | -0.01 | 0.03 | 0.854 | 1.207 | 135.82 | 30.2 |
| 11.2 | -0.66 | -0.63 | -0.84 | -0.08 | 0.06 | 0.06 | 2.08 | 2.06 | 1.95 | -0.10 | 0.03 | 0.03 | 0.848 | 1.195 | 135.65 | 30.1 |
| 11.3 | -0.69 | -0.66 | -0.76 | -0.03 | 0.02 | 0.03 | 2.13 | 1.84 | 1.87 | -0.02 | 0.00 | 0.04 | 0.827 | 1.177 | 134.78 | 30.0 |
| 11.4 | -0.73 | -0.60 | -0.63 | -0.03 | 0.02 | 0.07 | 1.94 | 1.83 | 1.74 | -0.05 | 0.00 | 0.06 | 0.806 | 1.140 | 131.69 | 29.4 |
| 11.5 | -0.62 | -0.68 | -0.68 | 0.01 | 0.06 | 0.04 | 1.88 | 1.69 | 1.71 | -0.07 | 0.05 | -0.01 | 0.781 | 1.127 | 131.37 | 29.8 |
| 11.6 | -0.67 | -0.52 | -0.57 | 0.02 | 0.00 | 0.05 | 1.84 | 1.64 | 1.67 | 0.01 | 0.03 | -0.01 | 0.783 | 1.095 | 128.80 | 28.5 |
| 11.7 | -0.67 | -0.56 | -0.51 | -0.06 | -0.01 | 0.06 | 1.74 | 1.65 | 1.66 | -0.08 | 0.08 | 0.00 | 0.775 | 1.085 | 128.68 | 28.4 |
| 11.8 | -0.55 | -0.45 | -0.50 | 0.00 | 0.03 | 0.08 | 1.51 | 1.62 | 1.63 | -0.01 | 0.07 | 0.08 | 0.762 | 1.041 | 124.50 | 27.4 |
| 11.9 | -0.50 | -0.47 | -0.53 | -0.03 | -0.03 | 0.07 | 1.55 | 1.49 | 1.60 | -0.06 | 0.10 | 0.01 | 0.749 | 1.031 | 124.36 | 27.4 |
| 12.0 | -0.51 | -0.37 | -0.61 | 0.00 | -0.08 | 0.05 | 1.62 | 1.53 | 1.56 | 0.02 | 0.09 | 0.06 | 0.760 | 1.036 | 125.98 | 27.1 |
| 12.1 | -0.50 | -0.35 | -0.43 | 0.01 | -0.07 | 0.07 | 1.59 | 1.47 | 1.45 | -0.04 | 0.05 | 0.04 | 0.754 | 0.997 | 122.32 | 25.9 |
| 12.2 | -0.47 | -0.28 | -0.45 | -0.01 | -0.04 | 0.05 | 1.48 | 1.47 | 1.42 | -0.05 | 0.02 | 0.04 | 0.745 | 0.977 | 120.84 | 25.6 |
| 12.3 | -0.39 | -0.30 | -0.46 | 0.00 | -0.06 | 0.02 | 1.43 | 1.39 | 1.32 | -0.08 | -0.03 | 0.06 | 0.724 | 0.953 | 118.85 | 25.5 |
| 12.4 | -0.40 | -0.27 | -0.42 | -0.01 | -0.04 | 0.05 | 1.54 | 1.48 | 1.36 | -0.06 | 0.00 | 0.06 | 0.756 | 0.966 | 121.40 | 24.8 |
| 12.5 | -0.43 | -0.25 | -0.30 | 0.02 | 0.03 | -0.01 | 1.40 | 1.39 | 1.37 | -0.05 | 0.04 | 0.02 | 0.740 | 0.936 | 118.58 | 24.2 |
| 12.6 | -0.35 | -0.27 | -0.38 | 0.06 | -0.05 | 0.02 | 1.32 | 1.38 | 1.38 | -0.02 | 0.01 | 0.10 | 0.730 | 0.932 | 118.97 | 24.4 |
| 12.7 | -0.33 | -0.28 | -0.32 | -0.02 | -0.13 | -0.01 | 1.36 | 1.33 | 1.32 | -0.04 | 0.03 | 0.05 | 0.728 | 0.917 | 118.09 | 23.9 |
| 12.8 | -0.33 | -0.29 | -0.31 | 0.04 | -0.05 | -0.04 | 1.31 | 1.27 | 1.31 | 0.02 | -0.02 | 0.00 | 0.714 | 0.907 | 117.68 | 24.1 |
| 12.9 | -0.32 | -0.28 | -0.26 | -0.02 | 0.00 | 0.00 | 1.24 | 1.28 | 1.25 | -0.02 | -0.02 | 0.09 | 0.707 | 0.887 | 116.01 | 23.6 |
| 13.0 | -0.32 | -0.17 | -0.23 | 0.04 | -0.03 | -0.02 | 1.29 | 1.26 | 1.19 | -0.04 | 0.00 | -0.02 | 0.718 | 0.869 | 114.44 | 22.5 |
| 13.1 | -0.33 | -0.21 | -0.28 | 0.02 | -0.12 | 0.03 | 1.14 | 1.29 | 1.26 | 0.00 | -0.03 | 0.00 | 0.703 | 0.875 | 116.15 | 23.5 |
| 13.5 | -0.23 | -0.25 | -0.24 | 0.00 | -0.02 | 0.03 | 1.07 | 1.11 | 1.10 | 0.03 | -0.02 | 0.01 | 0.663 | 0.825 | 112.88 | 23.1 |
| 14.0 | -0.17 | -0.16 | -0.15 | 0.01 | 0.00 | 0.01 | 0.97 | 0.97 | 0.91 | -0.01 | 0.00 | 0.03 | 0.634 | 0.749 | 106.25 | 21.5 |
| 14.5 | -0.03 | -0.02 | 0.02 | 0.00 | 0.01 | 0.02 | 0.83 | 0.85 | 0.76 | -0.01 | 0.01 | 0.01 | 0.634 | 0.641 | 94.27 | 17.7 |
| 15.0 | 0.13 | 0.19 | 0.11 | 0.01 | 0.01 | -0.03 | 0.76 | 0.80 | 0.78 | -0.01 | 0.01 | -0.06 | 0.684 | 0.570 | 86.66 | 13.5 |
| 15.5 | 0.21 | 0.20 | 0.15 | -0.05 | 0.00 | 0.01 | 0.68 | 0.65 | 0.71 | 0.00 | 0.04 | 0.06 | 0.667 | 0.510 | 80.15 | 12.3 |
| 16.0 | 0.55 | 0.52 | 0.47 | 0.00 | -0.05 | -0.04 | 0.75 | 0.83 | 0.96 | -0.09 | -0.03 | 0.15 | 0.867 | 0.487 | 78.96 | 6.9 |
| 16.5 | 0.40 | 0.34 | 0.26 | 0.02 | 0.04 | -0.12 | 1.11 | 1.21 | 1.01 | -0.05 | -0.03 | 0.05 | 0.864 | 0.643 | 107.60 | 11.2 |
| 17.0 | 0.35 | 0.06 | 0.13 | -0.03 | -0.02 | 0.00 | 1.02 | 1.24 | 0.92 | -0.03 | -0.06 | -0.10 | 0.792 | 0.669 | 115.35 | 13.6 |
| 17.5 | -0.12 | -0.22 | -0.07 | 0.09 | 0.13 | 0.09 | 1.00 | 0.97 | 1.01 | -0.02 | 0.01 | -0.04 | 0.659 | 0.754 | 133.81 | 20.8 |
| 18.0 | -0.25 | -0.21 | -0.25 | 0.01 | -0.05 | 0.00 | 0.77 | 0.68 | 0.79 | 0.02 | 0.09 | 0.04 | 0.521 | 0.714 | 130.24 | 26.3 |
| 18.5 | -0.07 | -0.04 | -0.02 | 0.00 | 0.00 | 0.02 | 0.46 | 0.46 | 0.46 | 0.01 | 0.00 | -0.02 | 0.459 | 0.503 | 94.33 | 22.9 |
| 19.0 | 0.02 | 0.03 | 0.06 | -0.01 | 0.01 | 0.01 | 0.40 | 0.38 | 0.41 | 0.00 | 0.03 | 0.01 | 0.469 | 0.423 | 81.50 | 19.8 |
| 19.5 | 0.14 | 0.14 | 0.13 | -0.01 | 0.01 | -0.01 | 0.34 | 0.32 | 0.34 | 0.01 | 0.02 | 0.00 | 0.499 | 0.334 | 66.11 | 15.4 |
| 20.0 | 0.20 | 0.22 | 0.21 | 0.01 | 0.00 | 0.01 | 0.38 | 0.37 | 0.35 | 0.00 | -0.02 | 0.02 | 0.560 | 0.328 | 66.51 | 11.8 |
| 20.5 | 0.23 | 0.21 | 0.23 | 0.00 | 0.01 | -0.02 | 0.30 | 0.32 | 0.32 | 0.00 | 0.00 | 0.01 | 0.550 | 0.284 | 59.07 | 11.4 |
| 21.0 | 0.25 | 0.26 | 0.25 | 0.00 | 0.00 | 0.00 | 0.28 | 0.27 | 0.26 | -0.01 | 0.02 | 0.00 | 0.558 | 0.243 | 51.69 | 10.2 |
| 21.5 | 0.27 | 0.28 | 0.28 | 0.00 | -0.01 | 0.00 | 0.23 | 0.22 | 0.22 | 0.00 | 0.01 | 0.00 | 0.564 | 0.198 | 43.04 | 9.2 |
| 22.0 | 0.33 | 0.34 | 0.33 | 0.00 | -0.01 | 0.00 | 0.19 | 0.19 | 0.18 | -0.01 | 0.00 | 0.00 | 0.596 | 0.155 | 34.64 | 7.3 |
| 22.5 | 0.37 | 0.38 | 0.37 | 0.00 | 0.00 | 0.00 | 0.18 | 0.18 | 0.17 | 0.00 | -0.01 | 0.00 | 0.627 | 0.139 | 31.61 | 5.9 |
| 23.0 | 0.40 | 0.39 | 0.39 | 0.01 | -0.01 | 0.00 | 0.16 | 0.18 | 0.17 | -0.01 | 0.00 | -0.01 | 0.642 | 0.133 | 30.90 | 5.4 |
| 23.5 | 0.42 | 0.42 | 0.42 | 0.00 | 0.00 | 0.00 | 0.15 | 0.15 | 0.15 | 0.00 | 0.00 | 0.00 | 0.657 | 0.114 | 27.19 | 4.7 |

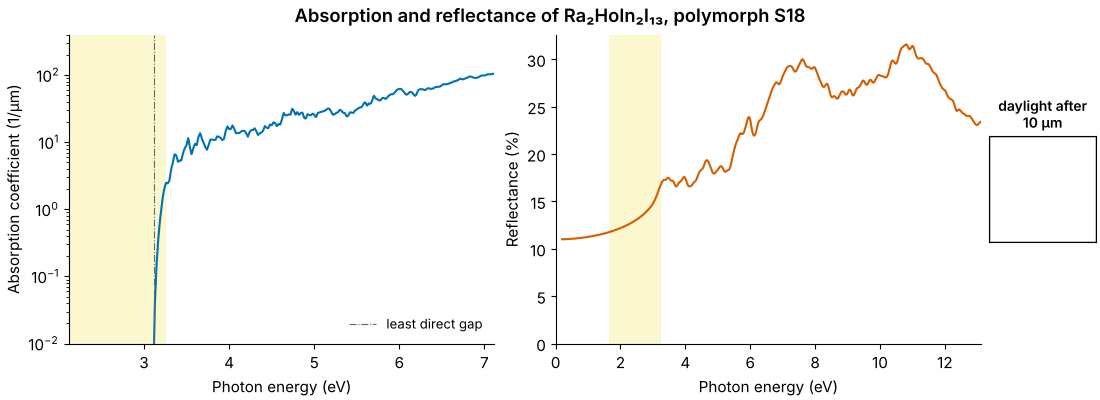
The absorption coefficient of the mean permittivity (left), and the reflectance face on as a mean over polarisations, smoothed by 0.05 eV (middle), moved up by 0.57 eV to HSE06's gap. Yellow marks the visible range. The square is the colour of daylight after 10 µm of the crystal, with no loss to reflection.

Daylight that has passed 10 µm of the crystal has the CIELAB coordinates L* 100, a* 0, b* 0, which is colourless. With no shift it has L* 99, a* -27, b* 97, which is yellow. Daylight and the eye are the CIE's standards, D65 and the observer of 1931. Excitons, which are left out, absorb below the gap, and so could colour it.

These are the most prominent peaks of the mean ε₂ between bands below 13 eV, after smoothing by 0.1 eV. The shares are those of the transitions within 0.25 eV of each, by the shells on which they start and end.

| Energy (eV) | ε₂ | Largest shares |
| --- | --- | --- |
| 7.10 | 6.36 | I p → Ra d 25%, I p → Ho d 17% and I p → I p 14% |

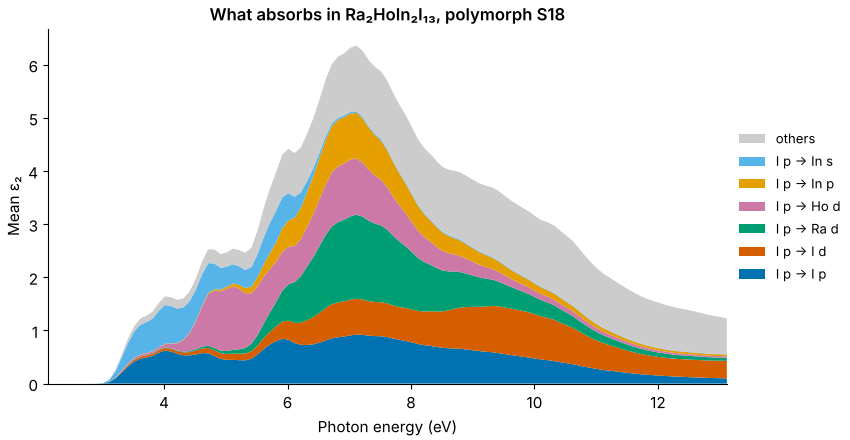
The mean ε₂, moved up by 0.57 eV to HSE06's gap, smoothed by 0.1 eV and split by the shells on which its transitions start and end. The shares are those at the coarser mesh's points, by the states' weights in the atoms' spheres.

#### Energy loss and films

A fast electron loses energy in proportion to −Im(1/ε), which peaks at a plasmon, where ε₁ passes through zero. A peak at which ε₁ stays far from zero comes from transitions between bands, and the main plasmon can lie above the range shown. Local fields, which are left out, move such peaks, and transitions above 30 eV count here only by their static part.

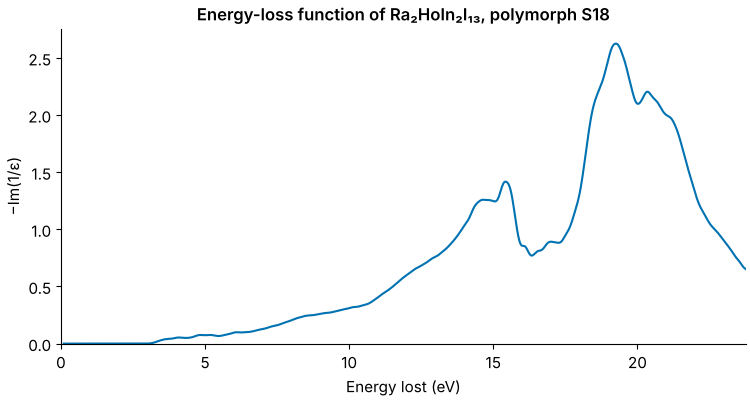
The loss function of the mean permittivity, as fast electrons would see it at small angles, moved up by 0.57 eV to HSE06's gap, smoothed by 0.1 eV.

| Peak (eV) | −Im(1/ε) | ε₁ there | ε₂ there |
| --- | --- | --- | --- |
| 15.42 | 1.42 | 0.19 | 0.64 |
| 19.26 | 2.63 | 0.09 | 0.37 |

A free-standing film of thickness d passes the share |(1 − r²) e^(iδ) / (1 − r² e^(2iδ))|² of the light, with r = (√ε − 1)/(√ε + 1) and δ = 2π √ε d/λ. The table gives it in %, for the mean permittivity.

| Wavelength (nm) | 50 nm | 200 nm | 1000 nm |
| --- | --- | --- | --- |
| 193 | 2.4 | 0.0 | 0.0 |
| 248 | 21.6 | 0.4 | 0.0 |
| 355 | 41.6 | 12.0 | 0.0 |
| 405 | 55.3 | 71.1 | 73.8 |
| 486 | 59.6 | 75.6 | 82.5 |
| 589 | 66.0 | 62.6 | 96.7 |
| 656 | 69.7 | 75.4 | 72.1 |
| 1064 | 84.6 | 78.5 | 82.3 |
| 1550 | 91.9 | 63.9 | 65.5 |
| 2500 | 96.7 | 71.5 | 66.3 |

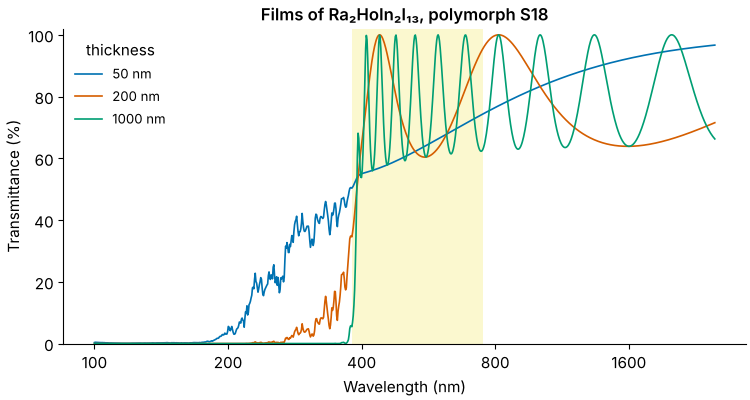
The transmittance of free-standing films of fine grains, with their interference fringes, moved up by 0.57 eV to HSE06's gap. Yellow marks the visible range.

#### Refractive index

Under the gap the principal indices are the roots of the tensor's eigenvalues, and the birefringence is the greatest less the least. The lattice's part, which lowers the index in the infrared, is left out.

| Wavelength (nm) | Least | Middle | Greatest | Mean | Birefringence |
| --- | --- | --- | --- | --- | --- |
| 486 | 2.111 | 2.149 | 2.165 | 2.142 | 0.053 |
| 589 | 2.055 | 2.092 | 2.103 | 2.083 | 0.048 |
| 656 | 2.035 | 2.071 | 2.082 | 2.063 | 0.047 |
| 1064 | 1.991 | 2.025 | 2.034 | 2.017 | 0.043 |
| 1550 | 1.979 | 2.011 | 2.020 | 2.003 | 0.042 |
| 2500 | 1.972 | 2.004 | 2.013 | 1.996 | 0.041 |
| 5000 | 1.969 | 2.001 | 2.010 | 1.993 | 0.041 |

The Abbe number is (n₅₈₉ − 1)/(n₄₈₆ − n₆₅₆) = 1.0833/0.07894 = 14. Infrared phonons and excitons, which are missing, would both lower it.

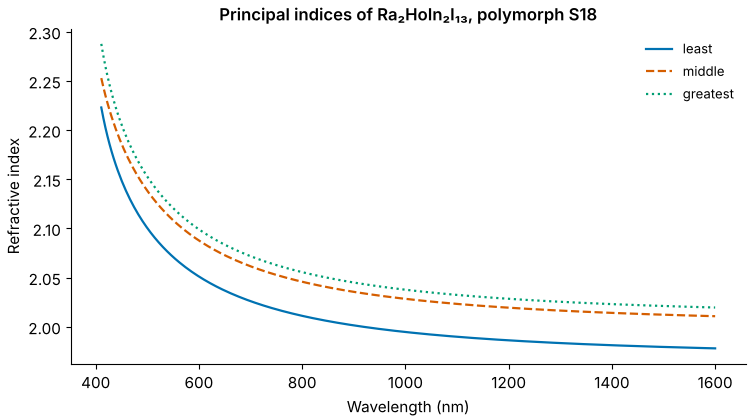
The three principal refractive indices where the crystal doesn't absorb by direct transitions, moved up by 0.57 eV to HSE06's gap. The lattice's part is left out.

Up to 2.34 eV the mean permittivity fits Sellmeier's form n² = 2.3554 + 1.6140 λ²/(λ² − 0.06491), with λ in µm, and misses by 3.0e-04 as a root mean square. From it come the group index, n − λ dn/dλ, and the dispersion of the group velocity, λ³/(2πc²) d²n/dλ². The lattice's part, which turns the dispersion negative in the infrared, is left out.

| Wavelength (nm) | Index | Group index | Dispersion (fs²/mm) |
| --- | --- | --- | --- |
| 589 | 2.083 | 2.303 | 873 |
| 656 | 2.063 | 2.227 | 690 |
| 1064 | 2.017 | 2.068 | 313 |
| 1550 | 2.004 | 2.027 | 196 |
| 2500 | 1.997 | 2.005 | 115 |

#### Excitons

The band structure's run gave the edges' curvatures along x, y and z, as inverse masses in units of the free electron's: 1.092, 0.231, 0.105 for holes and 0.882, 1.228, 0.598 for electrons. Their means are 0.476 and 0.903, so the reduced mass is μ = 1/(0.476 + 0.903) = 0.725. With the electronic permittivity ε = 3.97, the hydrogen model binds an exciton by 13.606 eV × μ/ε² = 626 meV, at a radius of 0.529 Å × ε/μ = 2.9 Å. That radius is under 8 Å, the least at which the model is trusted here, so the number only says that the exciton is tightly bound.

#### As a solar absorber

A film of thickness d with a mirror behind it absorbs the share 1 − exp(−2αd) of each energy in the standard spectrum AM1.5G (ASTM G173, 1000 W/m²), which gives its short-circuit current J. Its dark current is taken as the emission of a perfect absorber with its gap of 3.1176 eV, without spin–orbit coupling, at 300 K: J₀ = 2πq (kT)³ (x² + 2x + 2) exp(−x)/(h³c²) = 1.71e-46 mA/cm², with q the electron's charge and x the gap over kT. So a weak edge lowers the current, and isn't allowed to raise the open-circuit voltage, V = kT ln(J/J₀ + 1)/q. The efficiency is the greatest power on the diode's curve, J × V × the fill factor, over the sunlight's. All the sunlight above the gap would give 1.3 mA/cm² and 3.3%, which is Shockley and Queisser's limit. Defects, reflection and transport are left out.

| Thickness (nm) | J (mA/cm²) | Share of the light above the gap (%) | V (V) | Fill factor | Efficiency (%) |
| --- | --- | --- | --- | --- | --- |
| 50 | 0.49 | 39 | 2.706 | 0.946 | 1.3 |
| 100 | 0.73 | 57 | 2.716 | 0.947 | 1.9 |
| 200 | 0.93 | 72 | 2.722 | 0.947 | 2.4 |
| 500 | 1.08 | 84 | 2.726 | 0.947 | 2.8 |
| 1000 | 1.14 | 89 | 2.728 | 0.947 | 3.0 |
| 2000 | 1.19 | 93 | 2.729 | 0.947 | 3.1 |
| 5000 | 1.23 | 96 | 2.730 | 0.947 | 3.2 |

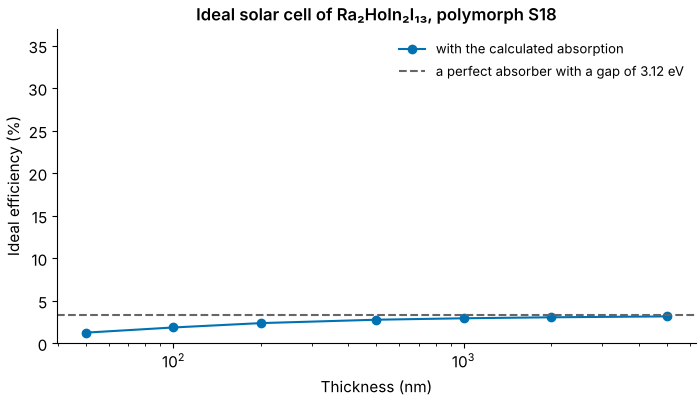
An ideal solar cell's efficiency against the film's thickness, with two passes of the light and a perfect absorber's dark current.

#### Error bars

Each value was found again from the coarser mesh's spectrum, and with the gap raised by its own error bar. Its error bar is the root of the sum of the two changes' squares. That covers the sampling of the Brillouin zone alone, and not along a₃, where both meshes have the same count. The last column has each value with r²SCAN+rVV10's own gap, and so shows how much it hangs on the functional. Neither covers excitons, local fields or the lattice's motion.

|  | Finer mesh | Coarser mesh | Gap raised by its error bar | ± | With no shift |
| --- | --- | --- | --- | --- | --- |
| Mean electronic permittivity after the shift | 3.969 | 3.963 | 3.964 | 0.008 | 4.234 |
| Least principal permittivity | 3.873 | 3.869 | 3.868 | 0.006 | 4.124 |
| Greatest principal permittivity | 4.034 | 4.026 | 4.029 | 0.010 | 4.308 |
| Mean index at 589 nm | 2.0833 | 2.0823 | 2.0813 | 0.0022 | 2.1945 |
| Birefringence at 589 nm without local fields | 0.0483 | 0.0463 | 0.0482 | 0.0020 | 0.0565 |
| Abbe number | 13.7 | 13.6 | 13.8 | 0.2 | – |
| Energy at which absorption first reaches 1 per µm (eV) | 3.202 | 3.189 | 3.214 | 0.018 | 2.645 |
| Absorption 0.5 eV above the least direct gap (1/µm) | 9.07 | 10.16 | 9.45 | 1.16 | 7.64 |
| Absorption 1 eV above the least direct gap (1/µm) | 13.74 | 13.17 | 13.88 | 0.58 | 11.77 |
| Ideal solar efficiency of a 500 nm film (%) | 2.78 | 2.86 | 2.71 | 0.11 | 9.56 |
| Ideal solar efficiency of a 2 µm film (%) | 3.07 | 3.11 | 2.99 | 0.09 | 10.63 |
| Solar limit of a perfect absorber with the same gap (%) | 3.31 | 3.31 | 3.23 | 0.08 | 11.59 |
| Reflectance at 589 nm (%) | 12.34 | 12.33 | 12.31 | 0.03 | 13.98 |

The error bar of HSE06's gaps is the 0.0121 eV between its two meshes, and covers the mesh alone.

#### Limits

The shift rests on HSE06. Another hybrid can give another gap, which the error bars don't cover.

The exciton's radius is too small for the hydrogen model, so its binding is only a rough size.

Local fields differ between the axes, so they can change the birefringence by far more than its error bar here. A self-consistent response to a field includes them, and this spectrum doesn't.

```

that is more than the sum rule allowed for, which gave no true bound
local fields are still left out, and the other values, tables and pictures keep the first bands
wall time: 1461 s on 16 CPU cores (AMD EPYC)
```

Further known sources of error: the limited number of empty bands.

## Carrier masses of Ra2HoIn2I13 (S18)

The bands are VASP's, in r²SCAN, with a Hubbard U where the polymorph has one.

The values are those of state S18, which stands for the polymorph.

### The bands

The cell, in Å, is the one relaxed in r²SCAN+rVV10, with 36 atoms. Tensors below are in its Cartesian frame, directions in square brackets are the nearest short multiples of its vectors, within 8°, and k-points are fractions of its reciprocal vectors.

```
   11.3511     0.3437    -0.0542
   -2.6747    11.0560    -0.2771
   -3.6276    -3.6810    13.5269
```

The density was found in r²SCAN without spin–orbit coupling, in VASP, with plane waves to 500 eV on a 3×3×2 mesh. rVV10, which serves the forces, is left out.

VASP printed these iterations, with the energy, its change and the residuals:

```
       N       E                     dE             d eps       ncg     rms          rms(c)
DAV:   1    -0.109968912666E+04   -0.10997E+04   -0.82767E+00  6080   0.122E+01    0.584E+00
DAV:   2    -0.109971378960E+04   -0.24663E-01   -0.94341E-01  7200   0.836E+00    0.445E+00
DAV:   3    -0.109970449403E+04    0.92956E-02   -0.16562E-01  7200   0.299E+00    0.224E+00
DAV:   4    -0.109970596829E+04   -0.14743E-02   -0.49015E-02  7200   0.160E+00    0.861E-01
DAV:   5    -0.109970652162E+04   -0.55332E-03   -0.10259E-02  7200   0.825E-01    0.700E-01
DAV:   6    -0.109970650261E+04    0.19006E-04   -0.20720E-03  5490   0.314E-01    0.219E-01
DAV:   7    -0.109970656527E+04   -0.62656E-04   -0.12969E-03  4410   0.225E-01    0.946E-02
DAV:   8    -0.109970658264E+04   -0.17377E-04   -0.30301E-04  3300   0.168E-01    0.384E-02
DAV:   9    -0.109970659414E+04   -0.11499E-04   -0.15694E-04  3300   0.176E-01    0.181E-02
DAV:  10    -0.109970660138E+04   -0.72405E-05   -0.90830E-05  3240   0.127E-01    0.107E-02
DAV:  11    -0.109970660578E+04   -0.43998E-05   -0.52019E-05  3030   0.108E-01
   1 F= -.10997066E+04 E0= -.10997066E+04  d E =-.108468E-15
```

Transport needs the bands' slopes within a few kT of each edge, which a uniform mesh smooths over where a valley is narrow. So the levels were found on a 4×4×4 mesh. No band bends sharply enough near an edge to need a finer spacing there. The mesh has 36 distinct k-points. 35 valence and 6 conduction bands come within 1.2 eV of the edges, and BoltzTraP2 fitted each by a Fourier series that reaches 99 Å in real space. The density, the levels and the fit took 2596 s on 60 CPUs (Intel Xeon).

These are the levels in eV that VASP returned at those k-points, beginning with the nearest to either edge. V1 is the highest valence level and C1 the lowest conduction level.

| k | V3 | V2 | V1 | C1 | C2 | C3 |
| --- | --- | --- | --- | --- | --- | --- |
| (0, 0, 0) | 0.8590 | 0.9020 | 0.9539 | 3.5185 | 3.6732 | 3.8742 |
| (0, 0, 0.25) | 0.8491 | 0.8910 | 0.9494 | 3.5402 | 3.6834 | 3.8617 |
| (0, 0, 0.5) | 0.8194 | 0.8892 | 0.9451 | 3.5574 | 3.6958 | 3.8491 |
| (0.5, 0, 0.5) | 0.8274 | 0.9003 | 0.9432 | 3.6004 | 3.7234 | 3.8944 |
| (0, 0.25, 0) | 0.8324 | 0.8756 | 0.9420 | 3.5888 | 3.7124 | 3.8668 |
| (0, 0.25, 0.25) | 0.8257 | 0.8899 | 0.9391 | 3.6035 | 3.7248 | 3.8397 |
| (0, 0.25, −0.25) | 0.8198 | 0.8758 | 0.9370 | 3.6030 | 3.7181 | 3.8531 |
| (0.25, 0, 0.5) | 0.8185 | 0.9051 | 0.9360 | 3.5808 | 3.7091 | 3.8688 |
| (0, 0.25, 0.5) | 0.8177 | 0.8865 | 0.9359 | 3.6172 | 3.7296 | 3.8302 |
| (0.25, 0, −0.25) | 0.8261 | 0.8958 | 0.9333 | 3.5746 | 3.6961 | 3.8747 |
| (0.25, −0.25, 0.5) | 0.8315 | 0.8732 | 0.9329 | 3.6139 | 3.7298 | 3.8773 |
| (0, 0.5, 0) | 0.7988 | 0.8636 | 0.9324 | 3.6531 | 3.7583 | 3.8359 |
| (0.25, 0.25, −0.25) | 0.7955 | 0.8884 | 0.9316 | 3.6366 | 3.7290 | 3.8785 |
| (0.25, −0.25, −0.25) | 0.8430 | 0.8687 | 0.9313 | 3.6076 | 3.7254 | 3.8757 |
| (0.5, 0.25, 0.5) | 0.8199 | 0.8932 | 0.9294 | 3.6376 | 3.7375 | 3.9053 |
| (0.25, 0.25, 0.5) | 0.8120 | 0.9024 | 0.9283 | 3.6442 | 3.7376 | 3.8554 |
| (0.25, 0.25, 0) | 0.8149 | 0.8705 | 0.9280 | 3.6235 | 3.7316 | 3.8680 |
| (0.5, 0, 0.25) | 0.8328 | 0.8923 | 0.9274 | 3.5949 | 3.7210 | 3.9019 |
| (0, 0.5, 0.25) | 0.8055 | 0.8796 | 0.9271 | 3.6669 | 3.7569 | 3.8351 |
| (0.25, 0.5, −0.25) | 0.8013 | 0.8770 | 0.9255 | 3.6689 | 3.7596 | 3.8646 |
| (0.5, 0.25, 0.25) | 0.8354 | 0.8804 | 0.9230 | 3.6324 | 3.7404 | 3.8866 |
| (0.25, 0, 0.25) | 0.8359 | 0.9033 | 0.9224 | 3.5684 | 3.7104 | 3.8835 |
| (0.25, 0.25, 0.25) | 0.8156 | 0.8926 | 0.9219 | 3.6303 | 3.7399 | 3.8497 |
| (0.25, 0, 0) | 0.8465 | 0.8852 | 0.9207 | 3.5615 | 3.6972 | 3.8903 |
| (0.25, −0.25, 0.25) | 0.8426 | 0.8703 | 0.9195 | 3.6087 | 3.7262 | 3.8783 |
| (0, 0.5, 0.5) | 0.8111 | 0.8964 | 0.9192 | 3.6824 | 3.7547 | 3.8345 |
| (0.25, 0.5, 0) | 0.8006 | 0.8627 | 0.9190 | 3.6620 | 3.7576 | 3.8585 |
| (0.25, 0.5, 0.5) | 0.8135 | 0.8869 | 0.9177 | 3.6817 | 3.7523 | 3.8716 |
| (0.25, −0.25, 0) | 0.8407 | 0.8758 | 0.9158 | 3.6013 | 3.7209 | 3.8804 |
| (0.5, 0.5, 0.5) | 0.8042 | 0.8857 | 0.9104 | 3.6832 | 3.7467 | 3.9147 |
| (0.5, 0.25, −0.25) | 0.8148 | 0.8967 | 0.9098 | 3.6356 | 3.7331 | 3.8998 |
| (0.25, 0.5, 0.25) | 0.8204 | 0.8770 | 0.9092 | 3.6740 | 3.7509 | 3.8624 |
| (0.5, 0, 0) | 0.8429 | 0.8824 | 0.9062 | 3.5907 | 3.7189 | 3.9103 |
| (0.5, 0.5, 0.25) | 0.8122 | 0.8846 | 0.9011 | 3.6767 | 3.7518 | 3.8896 |
| (0.5, 0.5, 0) | 0.8242 | 0.8761 | 0.8967 | 3.6696 | 3.7579 | 3.8811 |
| (0.5, 0.25, 0) | 0.8297 | 0.8909 | 0.8953 | 3.6303 | 3.7373 | 3.8875 |

BoltzTraP2 returned 0.9539 eV for the valence band's top and 3.5185 eV for the conduction band's bottom. Their difference is a gap of 2.565 eV, against 2.551 eV in the run that relaxed the cell, which had rVV10 and other settings. The gap is left as it is, with no hybrid's correction.

A series can swing between its points, so 28 further k-points beside the edges were calculated and kept out of the fit:

| k | V1 calculated | V1 fitted | C1 calculated | C1 fitted |
| --- | --- | --- | --- | --- |
| (0.007, −0.018, −0.011) | 0.9537 | 0.9537 | 3.5190 | 3.5191 |
| (−0.039, −0.013, 0.028) | 0.9526 | 0.9525 | 3.5208 | 3.5212 |
| (−0.024, 0.048, −0.071) | 0.9508 | 0.9517 | 3.5235 | 3.5242 |
| (−0.102, 0.088, 0.057) | 0.9364 | 0.9447 | 3.5357 | 3.5365 |
| (0.007, −0.018, 0.239) | 0.9493 | 0.9494 | 3.5389 | 3.5391 |
| (−0.039, −0.013, 0.278) | 0.9487 | 0.9491 | 3.5451 | 3.5448 |
| (−0.024, 0.048, 0.179) | 0.9502 | 0.9506 | 3.5351 | 3.5353 |
| (−0.102, 0.088, 0.307) | 0.9406 | 0.9458 | 3.5590 | 3.5577 |
| (0.007, −0.018, 0.489) | 0.9450 | 0.9451 | 3.5576 | 3.5577 |
| (−0.039, −0.013, −0.472) | 0.9447 | 0.9443 | 3.5583 | 3.5583 |
| (−0.024, 0.048, 0.429) | 0.9447 | 0.9454 | 3.5585 | 3.5582 |
| (−0.102, 0.088, −0.443) | 0.9397 | 0.9418 | 3.5647 | 3.5648 |
| (0.007, 0.232, −0.011) | 0.9434 | 0.9430 | 3.5819 | 3.5821 |
| (−0.039, 0.237, 0.028) | 0.9397 | 0.9418 | 3.5815 | 3.5814 |
| (−0.024, 0.298, −0.071) | 0.9368 | 0.9374 | 3.6078 | 3.6079 |
| (−0.102, 0.338, 0.057) | 0.9316 | 0.9342 | 3.6207 | 3.6206 |
| (0.257, −0.018, −0.011) | 0.9195 | 0.9196 | 3.5622 | 3.5622 |
| (0.211, −0.013, 0.028) | 0.9217 | 0.9256 | 3.5516 | 3.5521 |
| (0.226, 0.048, −0.071) | 0.9313 | 0.9283 | 3.5640 | 3.5643 |
| (0.148, 0.088, 0.057) | 0.9397 | 0.9366 | 3.5541 | 3.5547 |
| (0.257, −0.018, 0.239) | 0.9207 | 0.9211 | 3.5679 | 3.5680 |
| (0.211, −0.013, 0.278) | 0.9281 | 0.9271 | 3.5630 | 3.5631 |
| (0.226, 0.048, 0.179) | 0.9218 | 0.9236 | 3.5664 | 3.5663 |
| (0.148, 0.088, 0.307) | 0.9374 | 0.9335 | 3.5708 | 3.5710 |
| (−0.493, −0.018, 0.489) | 0.9430 | 0.9431 | 3.6006 | 3.6007 |
| (0.461, −0.013, −0.472) | 0.9427 | 0.9426 | 3.5998 | 3.5998 |
| (0.476, 0.048, 0.429) | 0.9415 | 0.9414 | 3.6016 | 3.6016 |
| (0.398, 0.088, −0.443) | 0.9376 | 0.9393 | 3.6074 | 3.6076 |

Over all the bands, weighted by how near each level is to its edge, the root mean square miss is 2.6 meV. The series doesn't overshoot the calculated edges.

### Valleys and band edges

A valley is a minimum of a band's distance from the gap. Minima with a barrier of under 15 meV between them count as one valley, which is placed at a point of symmetry if it holds one, and its depth is that of its lowest point. These lie within 0.3 eV of their edge. Copies are those that symmetry makes, less any that are joined in that way, and more copies or bands hold more carriers at the same energy.

| Carriers | k | Depth (eV) | Copies | Bands |
| --- | --- | --- | --- | --- |
| holes | (0, 0, 0) | 0.000 | 1 | 1 |
| holes | (0, 0, 0) | 0.045 | 1 | 1 |
| holes | (0, 0, 0) | 0.095 | 1 | 1 |
| holes | (0, 0.5, 0.5) | 0.156 | 1 | 1 |
| holes | (0, 0, 0.5) | 0.182 | 1 | 1 |
| holes | (0, 0, 0) | 0.184 | 1 | 1 |
| holes | (0, 0, 0) | 0.266 | 1 | 1 |
| electrons | (0, 0, 0) | 0.000 | 1 | 1 |
| electrons | (0, 0, 0) | 0.155 | 1 | 1 |

The highest valence band is 0.06 eV wide among the calculated points, and the lowest conduction band 0.16 eV.

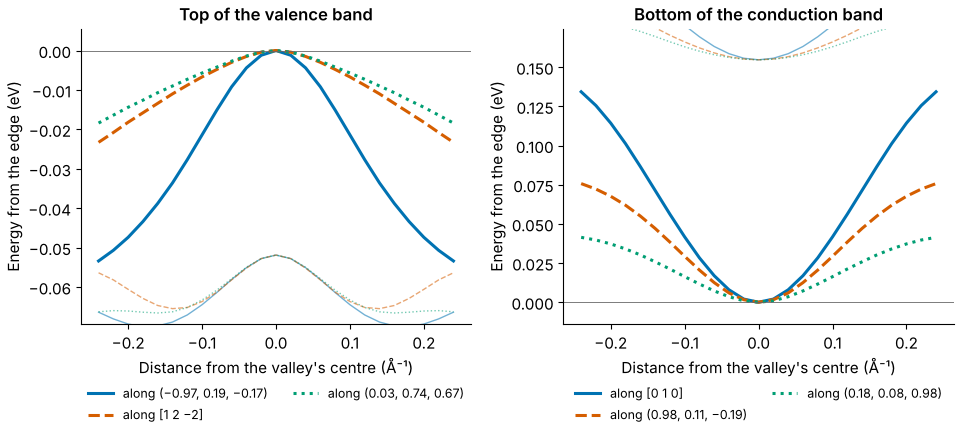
The interpolated bands of Ra2HoIn2I13 (S18) near each edge, in r²SCAN, along the three principal axes of that side's conductivity. Thick lines are the band at the edge, and thin ones any of the next three that come into view. The two panels have their own scales.

The band at the holes' edge, in eV from that edge, through k = (0, 0, 0):

| Distance (Å⁻¹) | Along (−0.97, 0.19, −0.17) | Along [1 2 −2] | Along (0.03, 0.74, 0.67) |
| --- | --- | --- | --- |
| −0.24 | −0.0534 | −0.0233 | −0.0184 |
| −0.22 | −0.0507 | −0.0208 | −0.0164 |
| −0.20 | −0.0474 | −0.0182 | −0.0144 |
| −0.18 | −0.0434 | −0.0158 | −0.0126 |
| −0.16 | −0.0388 | −0.0134 | −0.0107 |
| −0.14 | −0.0336 | −0.0110 | −0.0090 |
| −0.12 | −0.0277 | −0.0088 | −0.0073 |
| −0.10 | −0.0214 | −0.0067 | −0.0057 |
| −0.08 | −0.0151 | −0.0048 | −0.0042 |
| −0.06 | −0.0092 | −0.0030 | −0.0027 |
| −0.04 | −0.0044 | −0.0015 | −0.0014 |
| −0.02 | −0.0012 | −0.0004 | −0.0004 |
| 0.00 | 0.0000 | 0.0000 | 0.0000 |
| 0.02 | −0.0012 | −0.0004 | −0.0004 |
| 0.04 | −0.0044 | −0.0015 | −0.0014 |
| 0.06 | −0.0092 | −0.0030 | −0.0027 |
| 0.08 | −0.0151 | −0.0048 | −0.0042 |
| 0.10 | −0.0214 | −0.0067 | −0.0057 |
| 0.12 | −0.0277 | −0.0088 | −0.0073 |
| 0.14 | −0.0336 | −0.0110 | −0.0090 |
| 0.16 | −0.0388 | −0.0134 | −0.0107 |
| 0.18 | −0.0434 | −0.0158 | −0.0126 |
| 0.20 | −0.0474 | −0.0182 | −0.0144 |
| 0.22 | −0.0507 | −0.0208 | −0.0164 |
| 0.24 | −0.0534 | −0.0233 | −0.0184 |

Its rise is its mean move away from the gap at ±0.04 Å⁻¹, and a parabola has m/mₑ = 3.81 eV Å² × k² over that rise. These masses are the fitted series' at this one point, and the next section's average over all the warm carriers. A rise that is smaller than the fit's miss of 2.6 meV gives only a rough one.

| Along | Rise (meV) | Mass (mₑ) |
| --- | --- | --- |
| (−0.97, 0.19, −0.17) | 4.40 | 1.4 |
| [1 2 −2] | 1.50 | 4.1 |
| (0.03, 0.74, 0.67) | 1.40 | 4.4 |

The band at the electrons' edge, in eV from that edge, through k = (0, 0, 0):

| Distance (Å⁻¹) | Along [0 1 0] | Along (0.98, 0.11, −0.19) | Along (0.18, 0.08, 0.98) |
| --- | --- | --- | --- |
| −0.24 | 0.1343 | 0.0757 | 0.0414 |
| −0.22 | 0.1255 | 0.0722 | 0.0397 |
| −0.20 | 0.1143 | 0.0676 | 0.0372 |
| −0.18 | 0.1012 | 0.0619 | 0.0340 |
| −0.16 | 0.0866 | 0.0550 | 0.0302 |
| −0.14 | 0.0714 | 0.0471 | 0.0258 |
| −0.12 | 0.0562 | 0.0384 | 0.0212 |
| −0.10 | 0.0417 | 0.0293 | 0.0163 |
| −0.08 | 0.0283 | 0.0205 | 0.0116 |
| −0.06 | 0.0169 | 0.0125 | 0.0072 |
| −0.04 | 0.0079 | 0.0059 | 0.0035 |
| −0.02 | 0.0020 | 0.0016 | 0.0009 |
| 0.00 | 0.0000 | 0.0000 | 0.0000 |
| 0.02 | 0.0020 | 0.0016 | 0.0009 |
| 0.04 | 0.0079 | 0.0059 | 0.0035 |
| 0.06 | 0.0169 | 0.0125 | 0.0072 |
| 0.08 | 0.0283 | 0.0205 | 0.0116 |
| 0.10 | 0.0417 | 0.0293 | 0.0163 |
| 0.12 | 0.0562 | 0.0384 | 0.0212 |
| 0.14 | 0.0714 | 0.0471 | 0.0258 |
| 0.16 | 0.0866 | 0.0550 | 0.0302 |
| 0.18 | 0.1012 | 0.0619 | 0.0340 |
| 0.20 | 0.1143 | 0.0676 | 0.0372 |
| 0.22 | 0.1255 | 0.0722 | 0.0397 |
| 0.24 | 0.1343 | 0.0757 | 0.0414 |

Its rises and masses are found in the same way.

| Along | Rise (meV) | Mass (mₑ) |
| --- | --- | --- |
| [0 1 0] | 7.90 | 0.77 |
| (0.98, 0.11, −0.19) | 5.90 | 1.0 |
| (0.18, 0.08, 0.98) | 3.50 | 1.7 |

### Effective masses

The mass that counts for conduction averages over every valley and band that the carriers occupy. With one time τ between collisions, σ = ne²τ/m, so the calculated σ/τ and n give the tensor 1/m without any knowledge of τ.

For holes at 300 K, BoltzTraP2 returned these densities and conductivities, with σ/τ in 10¹⁶ S/(m s):

| Fermi level into the band (eV) | Holes per cm³ | xx | xy | xz | yy | yz | zz |
| --- | --- | --- | --- | --- | --- | --- | --- |
| −0.280 | 1.06×10¹⁶ | 0.0019 | −0.0001 | 0.0001 | 0.0011 | −0.0003 | 0.0011 |
| −0.260 | 2.30×10¹⁶ | 0.0041 | −0.0003 | 0.0002 | 0.0024 | −0.0005 | 0.0024 |
| −0.240 | 4.99×10¹⁶ | 0.0089 | −0.0006 | 0.0004 | 0.0051 | −0.0012 | 0.0053 |
| −0.220 | 1.08×10¹⁷ | 0.0192 | −0.0013 | 0.0010 | 0.0111 | −0.0026 | 0.0115 |
| −0.200 | 2.34×10¹⁷ | 0.0417 | −0.0027 | 0.0021 | 0.0241 | −0.0055 | 0.0249 |
| −0.180 | 5.08×10¹⁷ | 0.0903 | −0.0059 | 0.0045 | 0.0522 | −0.0120 | 0.0539 |
| −0.160 | 1.10×10¹⁸ | 0.1956 | −0.0128 | 0.0097 | 0.1130 | −0.0260 | 0.1168 |
| −0.140 | 2.38×10¹⁸ | 0.4232 | −0.0276 | 0.0209 | 0.2446 | −0.0563 | 0.2529 |
| −0.120 | 5.15×10¹⁸ | 0.9136 | −0.0596 | 0.0449 | 0.5285 | −0.1217 | 0.5467 |
| −0.100 | 1.11×10¹⁹ | 1.9637 | −0.1277 | 0.0958 | 1.1379 | −0.2623 | 1.1777 |
| −0.080 | 2.39×10¹⁹ | 4.1800 | −0.2703 | 0.2005 | 2.4313 | −0.5619 | 2.5191 |
| −0.060 | 5.08×10¹⁹ | 8.7197 | −0.5568 | 0.4031 | 5.1126 | −1.1883 | 5.3088 |

Between those rows, the 1.0×10¹⁷ holes per cm³ of a net doping of 10¹⁷ have this σ/τ, in the same unit:

```
    0.017788    -0.001162     0.000880
   -0.001162     0.010274    -0.002363
    0.000880    -0.002363     0.010622
```

Dividing by ne²/mₑ = 0.2818, also in that unit, gives 1/m in 1/mₑ:

```
    0.06312    -0.00412     0.00312
   -0.00412     0.03646    -0.00838
    0.00312    -0.00838     0.03770
```

Its principal masses are 16 along (0.97, −0.19, 0.17), 23 along [−1 −2 2] and over 30 along (0.03, 0.74, 0.67). The conductivity mass of grains side by side is their harmonic mean, 21.9 mₑ. The Fermi level lies 0.222 eV from the edge, inside the gap, where one parabolic band of free electrons would hold 4.68×10¹⁵ per cm³. The density-of-states mass is therefore (1.00×10¹⁷/4.68×10¹⁵)^(2/3) = 7.70 mₑ.

With four different tenths of the k-points left out of the fit, though never the two at the edges, the conductivity mass is 21.63, 22.39, 23.83 and 21.94. Its largest change, 2.0 mₑ, is taken as the error from the sampling.

For electrons at 300 K, BoltzTraP2 returned these densities and conductivities, with σ/τ in 10¹⁶ S/(m s):

| Fermi level into the band (eV) | Electrons per cm³ | xx | xy | xz | yy | yz | zz |
| --- | --- | --- | --- | --- | --- | --- | --- |
| −0.225 | 1.20×10¹⁶ | 0.0086 | −0.0020 | −0.0009 | 0.0234 | −0.0013 | 0.0029 |
| −0.205 | 2.60×10¹⁶ | 0.0185 | −0.0043 | −0.0020 | 0.0507 | −0.0029 | 0.0063 |
| −0.185 | 5.64×10¹⁶ | 0.0402 | −0.0093 | −0.0044 | 0.1099 | −0.0063 | 0.0137 |
| −0.165 | 1.22×10¹⁷ | 0.0871 | −0.0201 | −0.0095 | 0.2382 | −0.0137 | 0.0298 |
| −0.145 | 2.65×10¹⁷ | 0.1886 | −0.0435 | −0.0205 | 0.5159 | −0.0297 | 0.0644 |
| −0.125 | 5.73×10¹⁷ | 0.4079 | −0.0942 | −0.0443 | 1.1166 | −0.0643 | 0.1393 |
| −0.105 | 1.24×10¹⁸ | 0.8803 | −0.2040 | −0.0955 | 2.4127 | −0.1387 | 0.3002 |
| −0.085 | 2.67×10¹⁸ | 1.8901 | −0.4412 | −0.2045 | 5.1945 | −0.2979 | 0.6426 |
| −0.065 | 5.73×10¹⁸ | 4.0153 | −0.9518 | −0.4318 | 11.0989 | −0.6334 | 1.3563 |
| −0.045 | 1.22×10¹⁹ | 8.3468 | −2.0416 | −0.8862 | 23.3488 | −1.3188 | 2.7826 |
| −0.025 | 2.52×10¹⁹ | 16.6448 | −4.3286 | −1.7222 | 47.6775 | −2.6391 | 5.4080 |
| −0.005 | 5.04×10¹⁹ | 30.8970 | −8.9681 | −3.0420 | 92.4562 | −4.9342 | 9.5897 |
| +0.015 | 9.50×10¹⁹ | 51.5464 | −17.8083 | −4.6526 | 165.8730 | −8.3557 | 14.9178 |

Between those rows, the 1.0×10¹⁷ electrons per cm³ of a net doping of 10¹⁷ have this σ/τ, in the same unit:

```
    0.0713    -0.0164    -0.0078
   -0.0164     0.1949    -0.0112
   -0.0078    -0.0112     0.0244
```

Dividing by ne²/mₑ = 0.2818, also in that unit, gives 1/m in 1/mₑ:

```
    0.253    -0.058    -0.028
   -0.058     0.692    -0.040
   -0.028    -0.040     0.086
```

Its principal masses are 1.4 along [0 1 0], 4.0 along (0.98, 0.11, −0.19) and 13 along (0.18, 0.08, 0.98). The conductivity mass of grains side by side is their harmonic mean, 2.91 mₑ. The Fermi level lies 0.170 eV from the edge, inside the gap, where one parabolic band of free electrons would hold 3.53×10¹⁶ per cm³. The density-of-states mass is therefore (1.00×10¹⁷/3.53×10¹⁶)^(2/3) = 2.00 mₑ.

With four different tenths of the k-points left out of the fit, though never the two at the edges, the conductivity mass is 2.907, 2.915, 2.909 and 2.910. Its largest change, 0.0058 mₑ, is taken as the error from the sampling. BoltzTraP2's four fits and sums, for both carriers, took 16 s on 4 CPUs (Intel Xeon @ 2.80GHz).

Hotter carriers reach further from the edge, where a band is no longer a parabola and other valleys begin:

| Carriers | T (K) | Lightest | Middle | Heaviest | Conductivity mass | Density-of-states mass |
| --- | --- | --- | --- | --- | --- | --- |
| holes | 300 | 15.5 | 22.7 | over 30 | 21.9 | 7.70 |
| holes | 600 | over 30 | over 30 | over 30 | over 30 | 6.47 |
| holes | 900 | over 30 | over 30 | over 30 | over 30 | 5.68 |
| electrons | 300 | 1.43 | 3.97 | 12.8 | 2.91 | 2.00 |
| electrons | 600 | 2.52 | 10.0 | over 30 | 5.71 | 2.29 |
| electrons | 900 | 4.05 | 17.9 | over 30 | 9.39 | 2.33 |

### The undoped crystal

A band holds carriers as N = 2(m kT/2πħ²)^(3/2) levels at its edge would, with m the density-of-states mass above. Heat then excites nᵢ = √(N_c N_v) exp(−E_g/2kT) of each kind. The gap is 2.565 eV, as these bands have it, with no hybrid's correction, which may make nᵢ too high, and is kept at its value for atoms at rest.

| T (K) | N_c (per cm³) | N_v (per cm³) | E_g/2kT | nᵢ (per cm³) | Fermi level above the valence top (eV) |
| --- | --- | --- | --- | --- | --- |
| 300 | 7.12×10¹⁹ | 5.37×10²⁰ | 49.60 | 0.0561 | 1.308 |
| 600 | 2.46×10²⁰ | 1.17×10²¹ | 24.80 | 9.08×10⁹ | 1.323 |
| 900 | 4.64×10²⁰ | 1.76×10²¹ | 16.53 | 5.97×10¹³ | 1.334 |

### Limits

A mass's error bar is its largest change when a tenth of the k-points is left out of the fit. That covers the sampling alone, and not the functional or the model. Along (0.98, 0.11, −0.19) and (0.18, 0.08, 0.98) the electrons' mass is over 3, so their motion that way would be by hopping, and band transport's values along it aren't to be believed. Two of the holes' bands meet within 0.1 eV of the edge. The series rounds such a crossing, which can move the mass by more than its error bar. Spin–orbit coupling is left out of S18, though heavy elements make up much of a band edge in the run that relaxed the cell, so that side's mass is uncertain. The 4f electrons are held in the core, so their levels and moments, which may trap or scatter carriers, are left out. No Boltzmann mobility is given for holes. The holes' conductivity mass is over 3 electron masses, so they would go only about an atomic spacing between collisions, and band transport doesn't describe them. No Boltzmann mobility is given for electrons. It would need the static permittivity and the elastic constants of this cell from DFT. Whether the crystal can be doped is a question for its defects.

## Thermoelectric transport in Ra2HoIn2I13 (S18)

The bands are VASP's, in r²SCAN, with a Hubbard U where the polymorph has one.

The values are those of state S18, which stands for the polymorph. The bands, and any rates of scattering, are those of the calculation of the carriers.

### From the bands alone

The Seebeck coefficient S is the mean entropy that a carrier takes with it, over its charge. It depends on how the time between collisions changes with energy, and not on its size, so with few carriers, all of one kind, the bands nearly settle it. Rigid bands are filled to each doping. Two simple models show how much it hangs on the scattering: one time for all carriers, and a rate in proportion to the density of states, as sound waves give. σ/τ is the conductivity for each second of that one time. A mean S is tr(σS)/tr σ, in which each direction counts by its conductivity, so off-diagonal terms can put it outside the three entries shown. The second model's rate can turn the sign of S, which is that model's doing and no prediction. Where heat excites about as many carriers as the doping gives, electrons and holes cancel in S, which then hangs on the gap and on the ratio of their times.

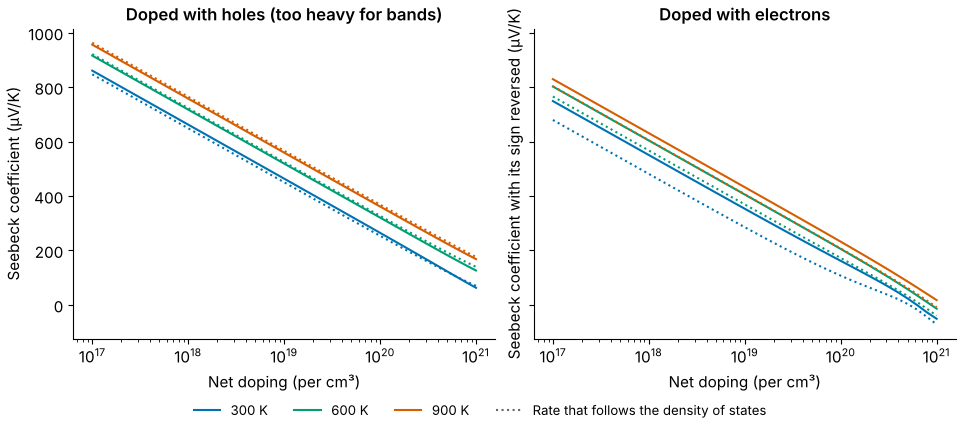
The Seebeck coefficient of Ra2HoIn2I13 (S18) from its bands alone, for grains side by side. Solid lines give every carrier the same time between collisions, and dotted ones a rate of scattering in proportion to the density of states. Where the carriers are too heavy for bands, the values are only formal.

With holes, which are too heavy for band transport, so that these are formal values, BoltzTraP2's sums give the following, with S in μV/K:

| T (K) | Net doping per cm³ | Fermi level into the band (eV) | S xx | S yy | S zz | Mean S | Mean S in the second model | σ/τ (S/(m s)) |
| --- | --- | --- | --- | --- | --- | --- | --- | --- |
| 300 | 10¹⁷ | −0.222 | +843 | +880 | +873 | +861 | +847 | 1.29×10¹⁴ |
| 300 | 3×10¹⁷ | −0.194 | +749 | +785 | +778 | +766 | +753 | 3.87×10¹⁴ |
| 300 | 10¹⁸ | −0.162 | +645 | +681 | +674 | +662 | +649 | 1.29×10¹⁵ |
| 300 | 3×10¹⁸ | −0.134 | +550 | +587 | +579 | +568 | +554 | 3.86×10¹⁵ |
| 300 | 10¹⁹ | −0.103 | +446 | +483 | +475 | +464 | +451 | 1.28×10¹⁶ |
| 300 | 3×10¹⁹ | −0.074 | +351 | +389 | +380 | +369 | +356 | 3.81×10¹⁶ |
| 300 | 10²⁰ | −0.042 | +246 | +285 | +275 | +265 | +254 | 1.22×10¹⁷ |
| 300 | 3×10²⁰ | −0.009 | +149 | +192 | +175 | +168 | +162 | 3.30×10¹⁷ |
| 300 | 10²¹ | +0.037 | +36 | +96 | +59 | +63 | +70 | 7.59×10¹⁷ |
| 600 | 10¹⁷ | −0.484 | +900 | +939 | +916 | +916 | +921 | 7.32×10¹³ |
| 600 | 3×10¹⁷ | −0.427 | +806 | +844 | +822 | +821 | +827 | 2.19×10¹⁴ |
| 600 | 10¹⁸ | −0.365 | +702 | +741 | +718 | +718 | +723 | 7.31×10¹⁴ |
| 600 | 3×10¹⁸ | −0.308 | +607 | +646 | +623 | +623 | +628 | 2.19×10¹⁵ |
| 600 | 10¹⁹ | −0.246 | +504 | +542 | +519 | +519 | +525 | 7.29×10¹⁵ |
| 600 | 3×10¹⁹ | −0.189 | +409 | +448 | +425 | +425 | +430 | 2.17×10¹⁶ |
| 600 | 10²⁰ | −0.125 | +305 | +344 | +321 | +321 | +327 | 7.10×10¹⁶ |
| 600 | 3×10²⁰ | −0.064 | +211 | +250 | +225 | +226 | +235 | 2.01×10¹⁷ |
| 600 | 10²¹ | +0.014 | +114 | +148 | +123 | +126 | +140 | 5.47×10¹⁷ |
| 900 | 10¹⁷ | −0.758 | +947 | +970 | +959 | +956 | +963 | 5.44×10¹³ |
| 900 | 3×10¹⁷ | −0.673 | +852 | +876 | +864 | +862 | +869 | 1.63×10¹⁴ |
| 900 | 10¹⁸ | −0.580 | +748 | +772 | +760 | +758 | +765 | 5.44×10¹⁴ |
| 900 | 3×10¹⁸ | −0.494 | +654 | +677 | +665 | +663 | +670 | 1.63×10¹⁵ |
| 900 | 10¹⁹ | −0.401 | +550 | +574 | +562 | +560 | +567 | 5.43×10¹⁵ |
| 900 | 3×10¹⁹ | −0.315 | +456 | +479 | +467 | +465 | +472 | 1.62×10¹⁶ |
| 900 | 10²⁰ | −0.220 | +352 | +375 | +364 | +361 | +369 | 5.34×10¹⁶ |
| 900 | 3×10²⁰ | −0.131 | +259 | +280 | +270 | +268 | +275 | 1.54×10¹⁷ |
| 900 | 10²¹ | −0.021 | +163 | +176 | +171 | +168 | +176 | 4.55×10¹⁷ |

With four different tenths of the k-points left out of the fit, the mean S at 300 K and 10¹⁹ holes per cm³ is +461.2, +463.1, +462.1 and +464.3.

With electrons, BoltzTraP2's sums give the following, with S in μV/K:

| T (K) | Net doping per cm³ | Fermi level into the band (eV) | S xx | S yy | S zz | Mean S | Mean S in the second model | σ/τ (S/(m s)) |
| --- | --- | --- | --- | --- | --- | --- | --- | --- |
| 300 | 10¹⁷ | −0.170 | −720 | −765 | −693 | −749 | −679 | 9.69×10¹⁴ |
| 300 | 3×10¹⁷ | −0.141 | −626 | −670 | −598 | −654 | −585 | 2.90×10¹⁵ |
| 300 | 10¹⁸ | −0.110 | −522 | −566 | −494 | −551 | −481 | 9.67×10¹⁵ |
| 300 | 3×10¹⁸ | −0.082 | −428 | −472 | −400 | −456 | −387 | 2.89×10¹⁶ |
| 300 | 10¹⁹ | −0.050 | −324 | −368 | −297 | −353 | −285 | 9.49×10¹⁶ |
| 300 | 3×10¹⁹ | −0.020 | −231 | −275 | −204 | −261 | −196 | 2.74×10¹⁷ |
| 300 | 10²⁰ | +0.017 | −128 | −174 | −108 | −162 | −107 | 8.08×10¹⁷ |
| 300 | 3×10²⁰ | +0.061 | −31 | −77 | −37 | −71 | −39 | 1.80×10¹⁸ |
| 300 | 10²¹ | +0.145 | +40 | +57 | +5 | +51 | +72 | 1.85×10¹⁸ |
| 600 | 10¹⁷ | −0.404 | −782 | −808 | −778 | −802 | −766 | 4.93×10¹⁴ |
| 600 | 3×10¹⁷ | −0.347 | −687 | −713 | −684 | −708 | −671 | 1.48×10¹⁵ |
| 600 | 10¹⁸ | −0.285 | −583 | −609 | −580 | −604 | −567 | 4.93×10¹⁵ |
| 600 | 3×10¹⁸ | −0.228 | −488 | −514 | −485 | −509 | −473 | 1.48×10¹⁶ |
| 600 | 10¹⁹ | −0.165 | −385 | −410 | −382 | −405 | −369 | 4.88×10¹⁶ |
| 600 | 3×10¹⁹ | −0.107 | −290 | −315 | −288 | −311 | −275 | 1.43×10¹⁷ |
| 600 | 10²⁰ | −0.041 | −185 | −209 | −187 | −206 | −172 | 4.41×10¹⁷ |
| 600 | 3×10²⁰ | +0.028 | −89 | −108 | −100 | −106 | −78 | 1.06×10¹⁸ |
| 600 | 10²¹ | +0.134 | −9 | +21 | −25 | +14 | +40 | 1.55×10¹⁸ |
| 900 | 10¹⁷ | −0.655 | −825 | −829 | −829 | −830 | −804 | 3.00×10¹⁴ |
| 900 | 3×10¹⁷ | −0.570 | −730 | −735 | −734 | −735 | −709 | 9.00×10¹⁴ |
| 900 | 10¹⁸ | −0.476 | −626 | −631 | −630 | −631 | −605 | 3.00×10¹⁵ |
| 900 | 3×10¹⁸ | −0.391 | −531 | −536 | −536 | −536 | −510 | 8.98×10¹⁵ |
| 900 | 10¹⁹ | −0.297 | −428 | −432 | −432 | −432 | −407 | 2.98×10¹⁶ |
| 900 | 3×10¹⁹ | −0.211 | −333 | −337 | −338 | −337 | −312 | 8.77×10¹⁶ |
| 900 | 10²⁰ | −0.114 | −230 | −231 | −236 | −232 | −207 | 2.75×10¹⁷ |
| 900 | 3×10²⁰ | −0.017 | −137 | −131 | −147 | −133 | −109 | 6.93×10¹⁷ |
| 900 | 10²¹ | +0.116 | −59 | −5 | −67 | −17 | +8 | 1.23×10¹⁸ |

With four different tenths of the k-points left out of the fit, the mean S at 300 K and 10¹⁹ electrons per cm³ is −353.1, −353.5, −353.2 and −354.3.

### Limits

The error bar on a Seebeck coefficient from the bands alone is its largest change when a tenth of the k-points is left out of the fit. That covers the sampling alone, and not the functional or the model. Along (0.98, 0.11, −0.19) and (0.18, 0.08, 0.98) the electrons' mass is over 3, so their motion that way would be by hopping, and band transport's values along it aren't to be believed. Two of the holes' bands meet within 0.1 eV of the edge. The series rounds such a crossing, which can move the mass by more than its error bar. Spin–orbit coupling is left out of S18, though heavy elements make up much of a band edge in the run that relaxed the cell, so that side's mass is uncertain. The 4f electrons are held in the core, so their levels and moments, which may trap or scatter carriers, are left out. No power factor is given for holes. The holes' conductivity mass is over 3 electron masses, so they would go only about an atomic spacing between collisions, and band transport doesn't describe them. No power factor is given for electrons. It would need the static permittivity and the elastic constants of this cell from DFT. The holes are so heavy that they may hop, and the Seebeck coefficient of a band then doesn't apply. The bands are taken as rigid, and as they are at 0 K. Whether the crystal can be doped so far, or survives these temperatures, isn't decided here.
